# Simulated properties of NiH2BrN, polymorph S53 (part 2 of 2)

The nominal charges in NiH2BrN are Ni +2, H +1, Br -1 and N -3. A structure search gave the polymorphs and their orderings their names. “The learned potential” is the interatomic potential of that search. PET-MAD and PET-OMat are open learned potentials, and are named wherever they're used. These logs supplement a report on the compound, whose other calculations supply the inputs that aren't derived here.

S53, an ordered state, as relaxed in r²SCAN+rVV10 with no U, in fractional coordinates:
I4/mmm; a 8.109, b 8.109, c 7.521, α 90.0, β 90.0, γ 90.0
Ni 8j 0.000 0.264 0.500
H 16m 0.206 0.206 0.894
Br 4d 0.500 0.000 0.250
Br 4e 0.000 0.000 0.737
N 8h 0.761 0.239 0.500
Ni has 6 Br/N at 1.95–2.78 Å; H has 1 N at 1.02 Å.
By those neighbours, the Ni polyhedra share corners, edges and faces with one another and form a three-dimensional network; the H polyhedra share corners with one another and form isolated groups. All the bonds between cations and anions together form a three-dimensional network.

A calculation below may use another cell or other axes, or relax the structure again.

## Native point defects in polymorph S53 of NiH₂BrN

### The set-up

The host is state S53. Its space group is I4/mmm, with 40 atoms in the smallest cell that holds its spin order.

Each defect is put in a supercell of 80 atoms, whose edges are 11.06, 11.06 and 11.06 Å and whose angles are 94.3°, 62.5° and 62.5°. A defect lies 11.06 Å from its nearest image. The supercell's vectors are the rows (1, 1, 0), (1, 0, 1) and (1, 0, −1) in the small cell's. The cell is held at the perfect crystal's size and shape, as suits a dilute defect, and all the atoms move, with no symmetry imposed.

The energies are from VASP in r²SCAN+rVV10, with plane waves to 420 eV and lighter PAW datasets than the crystal's own relaxation had, as is usual for supercells. The supercell has one k-point, (0.230, −0.230, 0.250), chosen so that the waves of the shortest lattice vectors are small there, which is meant to average a defect level's dispersion. A second point, (0.230, −0.230, 0.333), is used to measure the error of that choice. VASP's output for the small cell, with these settings, ended as follows.

```
       N       E                     dE             d eps       ncg     rms          rms(c)
...
DAV:  12    -0.334198843192E+03   -0.48550E-01   -0.44608E-01  4440   0.229E+00    0.907E-01
DAV:  13    -0.334193149182E+03    0.56940E-02   -0.42790E-02  4995   0.167E+00    0.515E-01
DAV:  14    -0.334195571547E+03   -0.24224E-02   -0.29497E-02  4710   0.674E-01    0.340E-01
DAV:  15    -0.334195664335E+03   -0.92788E-04   -0.47326E-03  4620   0.368E-01    0.141E-01
DAV:  16    -0.334195707934E+03   -0.43599E-04   -0.92358E-04  3660   0.148E-01    0.648E-02
DAV:  17    -0.334195652957E+03    0.54977E-04   -0.15504E-04  4545   0.539E-02    0.323E-02
DAV:  18    -0.334195626357E+03    0.26600E-04   -0.24746E-05  2670   0.415E-02    0.138E-02
DAV:  19    -0.334195617680E+03    0.86768E-05   -0.36974E-05  2370   0.257E-02
   1 F= -.33419562E+03 E0= -.33419562E+03  d E =-.185596E-17  mag=    -0.0000

  free  energy   TOTEN  =      -334.19561768 eV
  energy  without entropy=     -334.19561768  energy(sigma->0) =     -334.19561768
```

The perfect supercell's runs took 6 min of wall time on 16 CPU cores. VASP's last iterations for it, and its energy in eV, were these.

```
       N       E                     dE             d eps       ncg     rms          rms(c)
...
DAV:  13    -0.668388772157E+03   -0.16063E-01   -0.14747E-01  1116   0.285E+00    0.750E-01
DAV:  14    -0.668399103120E+03   -0.10331E-01   -0.62578E-02  1168   0.848E-01    0.608E-01
DAV:  15    -0.668399175220E+03   -0.72101E-04   -0.31238E-02  1308   0.918E-01    0.234E-01
DAV:  16    -0.668400207427E+03   -0.10322E-02   -0.62990E-03   944   0.255E-01    0.180E-01
DAV:  17    -0.668399993943E+03    0.21348E-03   -0.10088E-03   764   0.138E-01    0.965E-02
DAV:  18    -0.668399981060E+03    0.12883E-04   -0.10736E-03   920   0.127E-01
   1 F= -.66839998E+03 E0= -.66839998E+03  d E =-.171548E-20  mag=     0.0000

  free  energy   TOTEN  =      -668.39998106 eV
  energy  without entropy=     -668.39998106  energy(sigma->0) =     -668.39998106
```

With the second sampling of k, which measures the error of the first, it gave this.

```
   1 F= -.66839461E+03 E0= -.66839461E+03  d E =-.142015E-17  mag=     0.0000
```

Its levels round the gap, in eV, were these.

```
 spin component 1
 k-point     1 :       0.2300   -0.2300    0.2500
  band No.  band energies     occupation
    187       1.5553      1.00000
    188       1.6744      1.00000
    189       1.7945      1.00000
    190       1.8222      1.00000
    191       1.8748      1.00000
    192       1.8904      1.00000
    193       4.0214      0.00000
    194       4.0746      0.00000
    195       4.1794      0.00000
    196       4.2609      0.00000
    197       4.2859      0.00000
    198       4.2864      0.00000
 spin component 2
 k-point     1 :       0.2300   -0.2300    0.2500
  band No.  band energies     occupation
    187       1.5553      1.00000
    188       1.6742      1.00000
    189       1.7945      1.00000
    190       1.8221      1.00000
    191       1.8748      1.00000
    192       1.8905      1.00000
    193       4.0214      0.00000
    194       4.0747      0.00000
    195       4.1794      0.00000
    196       4.2609      0.00000
    197       4.2860      0.00000
    198       4.2864      0.00000
```

It printed this electrostatic potential at each atom, as an electron's energy in eV. Its atoms are H 1 to 32, N 33 to 48, Ni 49 to 64 and Br 65 to 80.

```
       1 -37.9444       2 -37.9449       3 -37.9518       4 -37.9451       5 -37.9515
       6 -37.9444       7 -37.9523       8 -37.9514       9 -37.9444      10 -37.9451
      11 -37.9518      12 -37.9453      13 -37.9512      14 -37.9445      15 -37.9522
      16 -37.9516      17 -37.9444      18 -37.9451      19 -37.9519      20 -37.9451
      21 -37.9513      22 -37.9445      23 -37.9522      24 -37.9515      25 -37.9444
      26 -37.9450      27 -37.9518      28 -37.9451      29 -37.9514      30 -37.9446
      31 -37.9521      32 -37.9514      33 -68.2261      34 -68.2175      35 -68.2257
      36 -68.2176      37 -68.2262      38 -68.2173      39 -68.2261      40 -68.2181
      41 -68.2263      42 -68.2174      43 -68.2262      44 -68.2173      45 -68.2263
      46 -68.2168      47 -68.2260      48 -68.2177      49 -94.7159      50 -94.7160
      51 -94.7156      52 -94.7156      53 -94.7161      54 -94.7158      55 -94.7155
      56 -94.7155      57 -94.7160      58 -94.7158      59 -94.7155      60 -94.7155
      61 -94.7160      62 -94.7161      63 -94.7155      64 -94.7155      65 -67.9612
      66 -67.7086      67 -67.9613      68 -67.7084      69 -67.9614      70 -67.7086
      71 -67.9614      72 -67.7085      73 -67.9614      74 -67.7085      75 -67.9614
      76 -67.7085      77 -67.9612      78 -67.7087      79 -67.9615      80 -67.7085
```

With these settings the largest force in the small cell was 0.122 eV/Å, so its atoms were relaxed again, which left 0.020 eV/Å on a 3×3×3 mesh. All the work on the small cell took 5 min of wall time on 60 CPU cores. The perfect supercell's energy is −668.4000 eV, or −8.3550 eV per atom, against −334.1956/40 = −8.3549 from the small cell on that mesh. Defects are compared with the perfect supercell, and the second sampling shows how much of that difference cancels. The ions' moments start with 4 Ni up and 4 Ni down in the cell of 40 atoms, an order taken from the study of its magnetism. A Hubbard term is added, with U − J = 2.2 eV on the d shell of Ni (fitted so that the shell has HSE06's moment), in the crystal and in every phase that holds that element.

A defect's formation energy is

E_f = E_defect − E_perfect + E_corr − Σ n_i μ_i + q (E_v + E_F),

where n_i atoms of element i are added from a reservoir at the chemical potential μ_i, q is the defect's charge, E_v is the top of the valence band, E_F is the Fermi level above it, and E_corr removes what the charge owes to the cell's finite size. The sections that follow find each term.

### The band edges and the screening

These are the small cell's levels, in eV, at the k-points that hold the valence band's top and the conduction band's bottom.

```
 spin component 1
 k-point     5 :       0.0000    0.3333    0.3333
  band No.  band energies     occupation
     93       1.1763      1.00000
     94       1.6267      1.00000
     95       1.6558      1.00000
     96       2.0181      1.00000
     97       4.0147      0.00000
     98       4.2763      0.00000
     99       4.3434      0.00000

 spin component 1
 k-point     6 :       0.3333    0.3333    0.3333
  band No.  band energies     occupation
     94       1.7812      1.00000
     95       1.7964      1.00000
     96       1.9421      1.00000
     97       4.0064      0.00000
     98       4.1750      0.00000
     99       4.2752      0.00000
    100       4.2780      0.00000
```

In the small cell the valence band's top is at 2.018 eV and the conduction band's bottom at 4.006 eV, from the cell's mean electrostatic potential. That is a gap of 1.99 eV with the Hubbard term, against 0.64 eV with the fuller PAW datasets and cutoff of the crystal's own relaxation and no such term, where the spins were also parallel.

The edges aren't shifted to a hybrid functional's here, so E_v = 2.018 eV and the gap of 1.99 eV are those of r²SCAN+rVV10+U. The calculation of the optical properties, which has its error bar, gave this polymorph an HSE06 gap of 2.83 eV, 0.84 eV wider than the one used here. So a level's distance from an edge may be off by about that much, and the free carriers are probably overcounted.

A charged defect is screened by both the electrons and the relaxed ions, so its correction needs the static permittivity.

The tensor is the one that DFT gave for this polymorph's dielectric response, and its principal values are 6.9, 7.5 and 7.5.

| Static permittivity | x | y | z |
|---|---|---|---|
| x | 7.54 | 0.00 | 0.00 |
| y | 0.00 | 7.54 | 0.00 |
| z | 0.00 | 0.00 | 6.91 |

### The chemical potentials

The potentials must add up to the crystal's energy, and mustn't be so high that another phase would grow instead. From the competing phases that the structure search had relaxed in its learned potential, those that bound this region were picked, with the pure elements, and calculated with the supercells' settings. Each takes the form that that potential puts lowest at 0 K, or a nearly equal one, so molecular elements are solids or lone molecules with no thermal energy. A U suits ions and not metals, so the pure metals that have one, and their alloys, may be far too high, the more so if they ran without moments. That shifts their Δμ and every value against the pure elements, but cancels under any condition that those phases don't bound. A phase whose cell had already been relaxed in DFT, for the crystal's stability, keeps that cell, and only its atoms move.

VASP's last line for each phase is this, with the cell that it's for.

```
Ni1Br2          1 F= -.39231954E+02 E0= -.39231954E+02  d E =-.113513E-32  mag=     2.0000
H6N2Ni1Br2      1 F= -.81673627E+02 E0= -.81673627E+02  d E =-.836784E-15  mag=     2.0000
H2              1 F= -.68199768E+01 E0= -.68199768E+01  d E =-.303716E-40
Ni1             1 F= -.10353461E+02 E0= -.10350964E+02  d E =-.499327E-02  mag=     0.7778
Br4             1 F= -.52251281E+02 E0= -.52251281E+02  d E =-.799729E-36
N8              1 F= -.71353963E+02 E0= -.71353963E+02  d E =-.110970E-37
```

A phase's energy is its E0 over its atoms, and its formation energy is that less the pure elements' in the same proportions. For the crystal that is −8.3549 − (0.2000 × (−10.3510) + 0.4000 × (−3.4100) + 0.2000 × (−13.0628) + 0.2000 × (−8.9192)) = −0.524 eV per atom.

| Phase | Space group | Energy (eV/atom) | Formation energy (eV/atom) | In the learned potential | Source | Wall time |
|---|---|---|---|---|---|---|
| NiBr₂ | R-3m | −13.0773 | −0.918 | −0.715 | DFT | 1 min on 16 CPU cores, with the cell held |
| NiH₆Br₂N₂ | C2 | −7.4249 | −0.627 | −0.514 | DFT | 2 min on 16 CPU cores, with the cell held |
| H | I4/mmm | −3.4100 | 0.000 | 0.001 | DFT | 3 min on 16 CPU cores, with the cell's relaxation |
| Ni | Fm-3m | −10.3510 | 0.000 | 0.000 | DFT | 32 s on 16 CPU cores, with the cell held |
| Br | Cmce | −13.0628 | 0.000 | 0.000 | DFT | 4 min on 16 CPU cores, with the cell's relaxation |
| N | P2_13 | −8.9192 | 0.000 | 0.000 | DFT | 3 min on 16 CPU cores, with the cell's relaxation |
| NiH₂BrN | I4/mmm | −8.3549 | −0.524 |  | DFT |  |

With these settings the crystal lies 27 meV per atom above a mixture of NiBr₂, NiH₆Br₂N₂, Ni and N, so no chemical potentials make it stable. A choice has to be made, and the one made here is to raise every other phase by those 27 meV per atom. The crystal then just touches that mixture, and the potentials can move only as far as the mixture's own can. This describes a metastable crystal that is kept from splitting, and a potential can exceed its pure element's by that much.

Writing Δμ for a potential less the pure element's, the crystal requires 0.2000 Δμ(Ni) + 0.4000 Δμ(H) + 0.2000 Δμ(Br) + 0.2000 Δμ(N) = −0.524 eV. The region's corners are these, in eV.

| Δμ(Ni) | Δμ(H) | Δμ(Br) | Δμ(N) | Phases that it touches |
|---|---|---|---|---|
| 0.03 | −0.66 | −1.35 | 0.03 | NiBr₂, NiH₆Br₂N₂, Ni, N |

So the neighbouring phases leave the potentials no room, and there is only one condition, fixed by those rival phases.

### Choosing each defect's site

The small cell has 5 distinct sites, and the widest corners of the atoms' Voronoi cells give 7 distinct voids. Its vectors are (0.000, 0.000, 7.521), (−8.109, 0.000, 0.000) and (0.000, −8.109, 0.000) Å.

| Site | Fractional coordinates | In the small cell | Nearest atom (Å) |
|---|---|---|---|
| Ni1 | 0.500 0.264 0.000 | 8 |  |
| H1 | 0.107 0.206 0.206 | 16 |  |
| Br1 | 0.750 0.000 0.500 | 4 |  |
| Br2 | 0.764 0.500 0.500 | 4 |  |
| N1 | 0.500 0.239 0.761 | 8 |  |
| void 1 | 0.500 0.500 0.145 | 8 | 2.21 |
| void 2 | 0.000 0.916 0.000 | 8 | 2.1 |
| void 3 | 0.737 0.500 0.244 | 16 | 1.98 |
| void 4 | 0.500 0.041 0.041 | 8 | 1.84 |
| void 5 | 0.713 0.698 0.095 | 32 | 1.8 |
| void 6 | 0.818 0.613 0.319 | 32 | 1.78 |
| void 7 | 0.918 0.605 0.396 | 16 | 1.67 |

Every vacancy, interstitial and antisite was first relaxed, shaken and neutral, in the potential PET-MAD, with the far atoms held, and the lowest site of each kind went on to DFT. Cations and anions were put on one another's sites only where their electronegativities are close. Such a potential knows no charge states, so a charged defect may prefer another site. The table gives the energy that it returned for each, in eV, with a star where the relaxation hadn't ended. The perfect supercell's was −407.951.

| Defect | Sites | Chosen |
|---|---|---|
| Ni vacancy | Ni1 −401.032* | Ni1 |
| Ni interstitial | void 1 −413.932; void 2 −414.229*; void 3 −412.538; void 4 −414.604*; void 5 −413.111*; void 6 −413.350*; void 7 −413.769* | void 4 |
| Ni-on-H antisite | H1 −409.283* | H1 |
| H vacancy | H1 −403.204* | H1 |
| H interstitial | void 1 −412.133; void 2 −412.227; void 3 −411.620*; void 4 −412.495*; void 5 −411.745; void 6 −411.954*; void 7 −411.376 | void 4 |
| H-on-Ni antisite | Ni1 −406.804 | Ni1 |
| Br vacancy | Br1 −404.871; Br2 −406.622 | Br2 |
| Br interstitial | void 1 −409.738*; void 2 −408.608*; void 3 −408.585; void 4 −408.784; void 5 −408.889*; void 6 −409.226*; void 7 −408.305* | void 1 |
| Br-on-N antisite | N1 −398.143* | N1 |
| N vacancy | N1 −397.280* | N1 |
| N interstitial | void 1 −415.373; void 2 −413.111*; void 3 −413.564; void 4 −416.279*; void 5 −414.005; void 6 −415.524; void 7 −415.410 | void 4 |
| N-on-Br antisite | Br1 −412.939*; Br2 −414.125* | Br2 |

Together these 38 relaxations took 5 min of wall time on 60 CPU cores.

### How a charged supercell is read

A charged supercell has a neutralising background, and its charge meets its own images. The correction is that of Kumagai and Oba: the energy of a point charge's lattice in the permittivity above is taken away, and so is q times the constant by which the potential at the far atoms differs from that point charge's. The scatter about that constant, to which strain, shifted layers and any carrier held far from the defect also add, goes into the error bar. One thing is added to their method. A host atom whose potential misses the far atoms' median by over 1.5 V, and five times their median miss, has usually changed its charge or its bonds. So it and its nearest neighbours aren't counted among the far atoms.

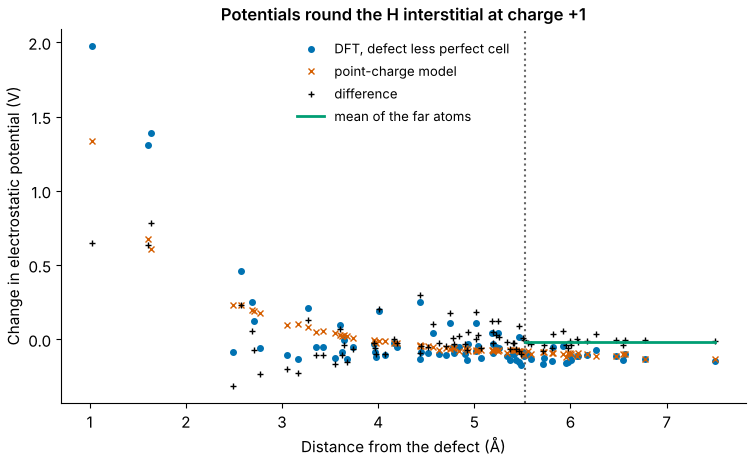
The change in potential at each atom round the H interstitial at charge +1, against that of a screened point charge. Beyond the dotted line, at 5.53 Å, the difference averages −0.017 V and scatters by 0.033 V.

Each defect's orbitals are measured from the perfect supercell's highest filled level, 1.890 eV, after aligning the two cells' mean potentials. Those well inside its gap, which ends at 2.13 eV on this scale, are listed, with the last filled and first empty ones. That highest level isn't E_v, since the supercell's one k-point misses the true band edges. In the same functional those lie at 0.13 and 2.12 eV on this scale. Atoms are numbered as in each supercell.

An orbital spans 1/Σw² atoms, where w are its shares in the atoms' spheres. The perfect supercell's highest filled and lowest empty orbitals span 30 and 8.7. A carrier counts as gone to a band if its orbital spans over 40% as many atoms as that band's, and lies no more than 0.35 eV into the gap from it. If the orbital closely resembles the band's own, twice that depth is allowed. An orbital that spans at most 12 atoms, and is centred within 3.2 Å of the defect, always counts as the defect's own. So does one that is mostly on a single ion, or whose band's edge is itself a level of single ions.

### The defects, one by one

Each energy's error bar adds these in quadrature, in this order: its change with the second sampling of k, the charge times the scatter of the far atoms' potentials, and the energy that the optimiser still expected to gain, or that of the last three steps where a large force was left. The sum goes up to the next 0.01 eV, unless it's within 0.003 eV of the one below, and is never under 0.01 eV. In VASP's lines F is the free energy and E0 the energy without smearing, which is the one used, and the count of steps starts again whenever the program did. Each defect's first charges were guessed from its ions' nominal charges or valence electrons, and go up to three steps towards neutral or just past it. The cheaper defects at least got a further charge where the last was stable and wouldn't repel another carrier, or lost a carrier to a band, and some a second start where two charges had relaxed to different structures. A transition level's error bar is found in the same way, from the difference of its two states' changes with k and from their other parts, over the change of charge.

The nominal charges, +2 for Ni, +1 for H, −1 for Br and −3 for N, balance the formula and choose the charges and dopants that are tried. They needn't be the ions' real ones.

#### The Ni vacancy, on site Ni1

##### Charge 0

VASP printed this energy after each step of the relaxation, in eV, and then these last iterations.

```
   1 F= -.64954921E+03 E0= -.64954921E+03  d E =-.158361E-22  mag=    -4.0019
   1 F= -.65228755E+03 E0= -.65228755E+03  d E =-.652288E+03  mag=     0.0005
   2 F= -.65421829E+03 E0= -.65421829E+03  d E =-.654218E+03  mag=     0.0002
   3 F= -.65470261E+03 E0= -.65470261E+03  d E =-.654703E+03  mag=    -0.0003
   4 F= -.65482051E+03 E0= -.65482051E+03  d E =-.654821E+03  mag=     0.0001
   5 F= -.65488692E+03 E0= -.65488692E+03  d E =-.654887E+03  mag=     0.0012
   6 F= -.65491688E+03 E0= -.65491688E+03  d E =-.654917E+03  mag=     0.0002
   7 F= -.65494085E+03 E0= -.65494085E+03  d E =-.654941E+03  mag=     0.0013
   8 F= -.65495101E+03 E0= -.65495101E+03  d E =-.654951E+03  mag=     0.0002
   9 F= -.65495869E+03 E0= -.65495869E+03  d E =-.654959E+03  mag=     0.0002
  10 F= -.65496298E+03 E0= -.65496298E+03  d E =-.654963E+03  mag=     0.0002
  11 F= -.65496554E+03 E0= -.65496554E+03  d E =-.654966E+03  mag=     0.0004
  12 F= -.65496720E+03 E0= -.65496720E+03  d E =-.654967E+03  mag=    -0.0004
  13 F= -.65496798E+03 E0= -.65496798E+03  d E =-.654968E+03  mag=     0.0003
  14 F= -.65496851E+03 E0= -.65496851E+03  d E =-.654969E+03  mag=    -0.0001
  15 F= -.65496875E+03 E0= -.65496875E+03  d E =-.654969E+03  mag=    -0.0004
  16 F= -.65496914E+03 E0= -.65496914E+03  d E =-.654969E+03  mag=    -0.0000
  17 F= -.65496922E+03 E0= -.65496922E+03  d E =-.654969E+03  mag=     0.0001
  18 F= -.65496945E+03 E0= -.65496945E+03  d E =-.654969E+03  mag=     0.0001
   1 F= -.65496958E+03 E0= -.65496958E+03  d E =-.316071E-16  mag=    -0.0000

       N       E                     dE             d eps       ncg     rms          rms(c)
DAV:   1    -0.654974503378E+03   -0.65497E+03   -0.31164E-01   800   0.148E+00    0.761E-01
DAV:   2    -0.654972984563E+03    0.15188E-02   -0.17066E-02   984   0.589E-01    0.423E-01
DAV:   3    -0.654970450768E+03    0.25338E-02   -0.32923E-03   800   0.183E-01    0.243E-01
DAV:   4    -0.654969354223E+03    0.10965E-02   -0.73704E-03   840   0.217E-01    0.828E-02
DAV:   5    -0.654969584536E+03   -0.23031E-03   -0.21018E-03   864   0.131E-01    0.101E-01
DAV:   6    -0.654969582806E+03    0.17295E-05   -0.69155E-05   448   0.593E-02
   1 F= -.65496958E+03 E0= -.65496958E+03  d E =-.316071E-16  mag=    -0.0000

  free  energy   TOTEN  =      -654.96958281 eV
  energy  without entropy=     -654.96958281  energy(sigma->0) =     -654.96958281
```

It has 2 holes more than the nominal charges would give. It started from PET-MAD's structure, with the bonds round one or two ions bent to hold the extra charge, slightly shaken. In 20 steps F fell by 5.42 eV, E0 ended at −654.9696 eV, and the largest force ended at 0.019 eV/Å. The cell's moment is 0.00 μB, against 0.00 without the defect. The relaxation and the second sampling of k took 36 min of wall time on 16 CPU cores.

Its atoms are H 1 to 32, N 33 to 48, Ni 49 to 63 and Br 64 to 79. These are the relaxed atoms nearest to the defect, and any others that moved far, with the moments that VASP found in their spheres.

| Atom | From the defect (Å) | Offset x, y, z (Å) | Moved (Å) | Moment (μB) |
|---|---|---|---|---|
| H4 | 1.35 | −0.31 −1.27 0.34 | 1.21 | −0.01 |
| N36 | 2.06 | 0.27 −2.04 −0.01 | 0.10 | 0.59 |
| N41 | 2.11 | 0.27 2.09 −0.02 | 0.15 | 0.59 |
| H21 | 2.28 | −0.33 2.09 −0.85 | 0.32 | −0.01 |
| H31 | 2.35 | −0.33 2.19 0.80 | 0.24 | −0.01 |
| Br68 | 2.68 | −1.88 0.00 −1.91 | 0.01 | −0.02 |
| Br66 | 2.69 | −1.90 0.02 1.90 | 0.05 | −0.04 |
| Br71 | 2.83 | 2.23 0.01 1.73 | 0.06 | 0.15 |
| H6 | 2.83 | −0.34 −2.79 −0.35 | 0.63 | −0.01 |
| Br69 | 2.85 | 2.24 0.00 −1.76 | 0.06 | 0.17 |
| Ni63 | 2.97 | 2.18 2.02 −0.02 | 0.12 | 1.68 |
| Ni50 | 2.98 | 2.18 −2.03 −0.02 | 0.12 | 1.68 |
| H2 | 3.40 | 0.51 −1.68 2.92 | 0.03 | 0.00 |
| H1 | 3.40 | 0.48 −1.68 −2.92 | 0.07 | 0.00 |

VASP's levels round the last filled one were these, in eV.

```
 spin component 1
 k-point     1 :       0.2300   -0.2300    0.2500
  band No.  band energies     occupation
    182       1.0521      1.00000
    183       1.2740      1.00000
    184       1.5075      1.00000
    185       1.6107      1.00000
    186       1.7032      1.00000
    187       1.7262      1.00000
    188       3.8641      0.00000
    189       3.9260      0.00000
    190       4.0164      0.00000
    191       4.0945      0.00000
    192       4.1180      0.00000
    193       4.1640      0.00000
 spin component 2
 k-point     1 :       0.2300   -0.2300    0.2500
  band No.  band energies     occupation
    182       1.4163      1.00000
    183       1.5317      1.00000
    184       1.6384      1.00000
    185       1.6986      1.00000
    186       1.7104      1.00000
    187       1.7534      1.00000
    188       2.6997      0.00000
    189       2.7643      0.00000
    190       3.6822      0.00000
    191       3.7561      0.00000
    192       3.9274      0.00000
    193       4.1151      0.00000
```

The mean potential at the atoms differs from the perfect cell's so that +0.244 eV is added to each, and the perfect cell's highest filled level, 1.890 eV, is taken away. The shares are from VASP's projections on the atoms.

| Spin | Band | Level (eV) | Filling | Atoms spanned | Largest shares |
|---|---|---|---|---|---|
| up | 187 | 0.08 | 1.00 | 16.6 | Ni53 13%, N35 9%, Ni56 7% |
| up | 188 | 2.22 | 0.00 | 6.6 | Ni52 28%, Ni60 17%, Ni49 13% |
| down | 187 | 0.11 | 1.00 | 20.7 | Ni59 9%, Ni51 8%, N42 7% |
| down | 188 | 1.05 | 0.00 | 2.5 | N36 61%, Ni50 12%, N41 5% |
| down | 189 | 1.12 | 0.00 | 2.5 | N41 62%, Ni63 11%, N36 5% |

E_defect − E_perfect = −654.9696 − (−668.4000) = 13.430 eV.

With the second sampling of k the same atoms gave this.

```
   1 F= -.65496391E+03 E0= -.65496391E+03  d E =-.953765E-16  mag=     0.0001
```

There the difference is −654.9639 − (−668.3946) = 13.431 eV. The error bar is √(0.000² + 0.000²), which is rounded to 0.01 eV.

Against the pure elements, with E_F = 0, E_f = 13.430 + (−10.351) = 3.08 ± 0.01 eV. It becomes 3.08 + (0.03) = 3.11 eV when fixed by the rival phases.

##### Charge −2

VASP printed this energy after each step of the relaxation, in eV, and then these last iterations.

```
   1 F= -.64863625E+03 E0= -.64863625E+03  d E =-.682717E-25  mag=    -1.9999
   1 F= -.64893932E+03 E0= -.64893932E+03  d E =-.648939E+03  mag=    -1.9999
   2 F= -.64904192E+03 E0= -.64904192E+03  d E =-.649042E+03  mag=    -2.0003
   3 F= -.64906526E+03 E0= -.64906526E+03  d E =-.649065E+03  mag=    -2.0000
   4 F= -.64907804E+03 E0= -.64907804E+03  d E =-.649078E+03  mag=    -1.9999
   5 F= -.64908581E+03 E0= -.64908581E+03  d E =-.649086E+03  mag=    -1.9999
   6 F= -.64909510E+03 E0= -.64909510E+03  d E =-.649095E+03  mag=    -2.0001
   7 F= -.64909971E+03 E0= -.64909971E+03  d E =-.649100E+03  mag=    -2.0002
   8 F= -.64910202E+03 E0= -.64910202E+03  d E =-.649102E+03  mag=    -1.9999
   9 F= -.64910329E+03 E0= -.64910329E+03  d E =-.649103E+03  mag=    -2.0003
  10 F= -.64910411E+03 E0= -.64910411E+03  d E =-.649104E+03  mag=    -2.0001
  11 F= -.64910490E+03 E0= -.64910490E+03  d E =-.649105E+03  mag=    -1.9999
  12 F= -.64910578E+03 E0= -.64910578E+03  d E =-.649106E+03  mag=    -1.9999
  13 F= -.64910865E+03 E0= -.64910865E+03  d E =-.649109E+03  mag=    -2.0000
  14 F= -.64911492E+03 E0= -.64911492E+03  d E =-.649115E+03  mag=    -1.9999
  15 F= -.64907989E+03 E0= -.64907989E+03  d E =-.649080E+03  mag=    -2.0000
  16 F= -.64913694E+03 E0= -.64913694E+03  d E =-.649137E+03  mag=    -2.0001
  17 F= -.64917776E+03 E0= -.64917776E+03  d E =-.649178E+03  mag=    -1.9999
  18 F= -.64921182E+03 E0= -.64921182E+03  d E =-.649212E+03  mag=    -1.9998
  19 F= -.64917775E+03 E0= -.64917775E+03  d E =-.649178E+03  mag=    -2.0000
  20 F= -.64926471E+03 E0= -.64926471E+03  d E =-.649265E+03  mag=    -1.9999
  21 F= -.64934913E+03 E0= -.64934913E+03  d E =-.649349E+03  mag=    -2.0000
  22 F= -.64932338E+03 E0= -.64932338E+03  d E =-.649323E+03  mag=    -2.0000
  23 F= -.64940819E+03 E0= -.64940819E+03  d E =-.649408E+03  mag=    -2.0001
  24 F= -.64944675E+03 E0= -.64944675E+03  d E =-.649447E+03  mag=    -1.9999
  25 F= -.64941767E+03 E0= -.64941767E+03  d E =-.649418E+03  mag=    -2.0000
  26 F= -.64950709E+03 E0= -.64950709E+03  d E =-.649507E+03  mag=    -2.0000
  27 F= -.64952665E+03 E0= -.64952665E+03  d E =-.649527E+03  mag=    -2.0001
  28 F= -.64954312E+03 E0= -.64954312E+03  d E =-.649543E+03  mag=    -2.0000
  29 F= -.64958079E+03 E0= -.64958079E+03  d E =-.649581E+03  mag=    -2.0000
  30 F= -.64956455E+03 E0= -.64956455E+03  d E =-.649565E+03  mag=    -1.9999
  31 F= -.64962118E+03 E0= -.64962118E+03  d E =-.649621E+03  mag=    -1.9999
  32 F= -.64962647E+03 E0= -.64962647E+03  d E =-.649626E+03  mag=    -2.0000
  33 F= -.64965436E+03 E0= -.64965436E+03  d E =-.649654E+03  mag=    -2.0000
  34 F= -.64966392E+03 E0= -.64966392E+03  d E =-.649664E+03  mag=    -2.0000
  35 F= -.64968531E+03 E0= -.64968531E+03  d E =-.649685E+03  mag=    -2.0000
  36 F= -.64968885E+03 E0= -.64968885E+03  d E =-.649689E+03  mag=    -2.0000
  37 F= -.64969833E+03 E0= -.64969833E+03  d E =-.649698E+03  mag=    -2.0000
  38 F= -.64969465E+03 E0= -.64969465E+03  d E =-.649695E+03  mag=    -2.0000
  39 F= -.64971019E+03 E0= -.64971019E+03  d E =-.649710E+03  mag=    -2.0000
  40 F= -.64971247E+03 E0= -.64971247E+03  d E =-.649712E+03  mag=    -2.0000
  41 F= -.64971722E+03 E0= -.64971722E+03  d E =-.649717E+03  mag=    -2.0000
  42 F= -.64971882E+03 E0= -.64971882E+03  d E =-.649719E+03  mag=    -2.0000
  43 F= -.64972204E+03 E0= -.64972204E+03  d E =-.649722E+03  mag=    -2.0000
  44 F= -.64972336E+03 E0= -.64972336E+03  d E =-.649723E+03  mag=    -2.0000
   1 F= -.64972520E+03 E0= -.64972520E+03  d E =-.998308E-15  mag=    -2.0000

       N       E                     dE             d eps       ncg     rms          rms(c)
...
DAV:   4    -0.649722314758E+03    0.17995E-01   -0.10341E-01   848   0.839E-01    0.256E-01
DAV:   5    -0.649725795468E+03   -0.34807E-02   -0.35153E-02   864   0.529E-01    0.341E-01
DAV:   6    -0.649725568040E+03    0.22743E-03   -0.18538E-03   944   0.239E-01    0.218E-01
DAV:   7    -0.649725241016E+03    0.32702E-03   -0.73048E-04   624   0.116E-01    0.180E-01
DAV:   8    -0.649725292495E+03   -0.51479E-04   -0.30237E-03  1112   0.160E-01    0.855E-02
DAV:   9    -0.649725201054E+03    0.91442E-04   -0.29061E-04   464   0.911E-02
   1 F= -.64972520E+03 E0= -.64972520E+03  d E =-.998308E-15  mag=    -2.0000

  free  energy   TOTEN  =      -649.72520105 eV
  energy  without entropy=     -649.72520105  energy(sigma->0) =     -649.72520105
```

At this charge every ion could keep its nominal one. It started from the perfect crystal's positions, slightly shaken. In 46 steps F fell by 1.09 eV, E0 ended at −649.7252 eV, and the largest force ended at 0.128 eV/Å. The cell's moment is −2.00 μB, against 0.00 without the defect. The relaxation and the second sampling of k took 73 min of wall time on 16 CPU cores.

Its atoms are H 1 to 32, N 33 to 48, Ni 49 to 63 and Br 64 to 79. These are the relaxed atoms nearest to the defect, and any others that moved far, with the moments that VASP found in their spheres.

| Atom | From the defect (Å) | Offset x, y, z (Å) | Moved (Å) | Moment (μB) |
|---|---|---|---|---|
| H6 | 1.31 | −0.25 −1.28 −0.04 | 1.33 | 0.00 |
| H21 | 1.32 | −0.26 1.29 −0.07 | 1.31 | 0.00 |
| N41 | 2.12 | 0.26 2.08 0.32 | 0.32 | 0.02 |
| N36 | 2.13 | 0.26 −2.10 0.30 | 0.32 | 0.02 |
| Br68 | 2.75 | −1.98 0.00 −1.90 | 0.09 | −0.05 |
| Br66 | 2.82 | −2.06 0.00 1.93 | 0.15 | −0.06 |
| Br69 | 2.83 | 2.22 0.01 −1.75 | 0.07 | 0.14 |
| H4 | 2.90 | −0.19 −2.89 −0.17 | 1.12 | 0.00 |
| H31 | 2.91 | −0.20 2.90 −0.09 | 1.06 | 0.00 |
| Ni63 | 2.91 | 2.12 1.99 0.04 | 0.16 | 1.68 |
| Ni50 | 2.92 | 2.13 −2.00 0.02 | 0.15 | 1.68 |
| Br71 | 2.97 | 2.35 −0.01 1.81 | 0.20 | 0.14 |
| H27 | 3.16 | 0.21 1.95 2.48 | 0.64 | 0.00 |
| H2 | 3.17 | 0.22 −1.94 2.49 | 0.63 | 0.00 |
| N39 | 4.09 | 0.02 2.14 3.48 | 0.31 | −0.04 |
| N42 | 4.09 | 0.02 −2.14 3.49 | 0.30 | −0.04 |
| H16 | 4.35 | 0.63 1.53 4.03 | 0.60 | 0.00 |
| H17 | 4.37 | 0.63 −1.53 4.04 | 0.58 | 0.00 |

VASP's levels round the last filled one were these, in eV.

```
 spin component 1
 k-point     1 :       0.2300   -0.2300    0.2500
  band No.  band energies     occupation
    182       1.4516      1.00000
    183       1.5646      1.00000
    184       1.6134      1.00000
    185       1.6533      1.00000
    186       2.4805      1.00000
    187       2.4979      1.00000
    188       3.7595      0.00000
    189       3.8137      0.00000
    190       3.9234      0.00000
    191       3.9981      0.00000
    192       4.0289      0.00000
    193       4.0351      0.00000
 spin component 2
 k-point     1 :       0.2300   -0.2300    0.2500
  band No.  band energies     occupation
    184       1.5639      1.00000
    185       1.6103      1.00000
    186       1.6689      1.00000
    187       1.7326      1.00000
    188       2.4205      1.00000
    189       2.4483      1.00000
    190       3.6925      0.00000
    191       3.9003      0.00000
    192       3.9242      0.00000
    193       3.9766      0.00000
    194       4.0815      0.00000
    195       4.2394      0.00000
```

The mean potential at the atoms differs from the perfect cell's so that +0.134 eV is added to each, and the perfect cell's highest filled level, 1.890 eV, is taken away. The shares are from VASP's projections on the atoms.

| Spin | Band | Level (eV) | Filling | Atoms spanned | Largest shares |
|---|---|---|---|---|---|
| up | 186 | 0.72 | 1.00 | 4.8 | N41 32%, N36 29%, Ni63 10% |
| up | 187 | 0.74 | 1.00 | 4.9 | N36 32%, N41 29%, Ni50 9% |
| up | 188 | 2.00 | 0.00 | 8.5 | Ni60 14%, Ni52 14%, Ni57 13% |
| down | 188 | 0.66 | 1.00 | 5 | N36 32%, N41 29%, Ni50 9% |
| down | 189 | 0.69 | 1.00 | 5 | N41 32%, N36 28%, Ni63 10% |
| down | 190 | 1.94 | 0.00 | 4.3 | Ni56 28%, Ni58 27%, Ni55 26% |

VASP's potentials at the atoms were these, in eV.

```
       1 -38.1610       2 -37.3737       3 -38.4149       4 -37.0896       5 -38.4026
       6 -37.0347       7 -38.3151       8 -38.3804       9 -38.2170      10 -38.2461
      11 -38.2936      12 -38.2968      13 -38.3041      14 -38.2377      15 -38.4026
      16 -38.0481      17 -38.0469      18 -38.2838      19 -38.2516      20 -38.4013
      21 -37.0562      22 -38.3971      23 -38.3056      24 -38.2189      25 -38.3701
      26 -38.4002      27 -37.3327      28 -38.3096      29 -38.2328      30 -38.2928
      31 -37.0980      32 -38.1677      33 -68.6379      34 -68.4908      35 -68.6260
      36 -66.9339      37 -68.4824      38 -68.3841      39 -68.1969      40 -68.4983
      41 -66.9388      42 -68.2027      43 -68.3975      44 -68.6313      45 -68.5114
      46 -68.6071      47 -68.5027      48 -68.4793      49 -94.9724      50 -94.5043
      51 -94.9645      52 -94.9570      53 -94.9625      54 -94.9005      55 -95.0614
      56 -95.0746      57 -94.9700      58 -95.0632      59 -94.9078      60 -94.9608
      61 -94.8602      62 -94.9618      63 -94.5084      64 -68.1151      65 -67.9563
      66 -67.7588      67 -67.9994      68 -67.9107      69 -67.6336      70 -68.1927
      71 -67.4581      72 -68.1181      73 -67.9564      74 -68.2962      75 -67.9927
      76 -68.2870      77 -68.0841      78 -68.1831      79 -68.1215
```

The point-charge model gives +1.140 eV for the images. Beyond 5.53 Å the 21 far atoms' potentials differ from the model's by +0.148 V, with a scatter of 0.061 V. So E_corr = 1.140 − (−2)(0.148) = +1.437 eV.

E_defect − E_perfect = −649.7252 − (−668.4000) = 18.675 eV.

With the second sampling of k the same atoms gave this.

```
   1 F= -.64971719E+03 E0= -.64971719E+03  d E =-.271519E-20  mag=    -2.0001
```

There the difference is −649.7172 − (−668.3946) = 18.677 eV. The error bar is √(0.003² + 0.123² + 0.006²), which is rounded to 0.12 eV.

Against the pure elements, with E_F = 0, E_f = 18.675 + (1.437) + (−10.351) + (−2)(2.018) = 5.72 ± 0.12 eV. It becomes 5.72 + (0.03) = 5.75 eV when fixed by the rival phases.

##### Its transition levels

Its lowest states cross where E_F = (5.72 − (3.08))/2 = 1.32 eV, from 0 to −2. This leaves out charge −1, for which no run reached a usable energy, and which could add a level or replace one.

#### The Ni interstitial, from void 4

##### Charge +2

VASP printed this energy after each step of the relaxation, in eV, and then these last iterations.

```
   1 F= -.67537420E+03 E0= -.67537072E+03  d E =-.696043E-02  mag=     2.0000
   1 F= -.67944093E+03 E0= -.67943680E+03  d E =-.679441E+03  mag=     2.0000
   2 F= -.68094563E+03 E0= -.68094177E+03  d E =-.680946E+03  mag=     2.0000
   3 F= -.68134490E+03 E0= -.68134005E+03  d E =-.681345E+03  mag=     2.0000
   4 F= -.68155542E+03 E0= -.68155334E+03  d E =-.681555E+03  mag=     2.0000
   5 F= -.68160303E+03 E0= -.68159899E+03  d E =-.681603E+03  mag=     2.0000
   6 F= -.68166519E+03 E0= -.68166115E+03  d E =-.681665E+03  mag=     2.0000
   7 F= -.68177534E+03 E0= -.68177125E+03  d E =-.681775E+03  mag=     2.0000
   8 F= -.68175260E+03 E0= -.68174829E+03  d E =-.681753E+03  mag=     2.0000
   9 F= -.68183616E+03 E0= -.68183209E+03  d E =-.681836E+03  mag=     2.0000
  10 F= -.68188146E+03 E0= -.68187707E+03  d E =-.681881E+03  mag=     2.0000
  11 F= -.68190534E+03 E0= -.68190088E+03  d E =-.681905E+03  mag=     2.0000
  12 F= -.68195203E+03 E0= -.68194723E+03  d E =-.681952E+03  mag=     2.0000
  13 F= -.68197290E+03 E0= -.68196783E+03  d E =-.681973E+03  mag=     2.0000
  14 F= -.68198544E+03 E0= -.68198052E+03  d E =-.681985E+03  mag=     2.0000
  15 F= -.68199083E+03 E0= -.68198579E+03  d E =-.681991E+03  mag=     2.0000
  16 F= -.68199545E+03 E0= -.68199042E+03  d E =-.681995E+03  mag=     2.0000
   1 F= -.68199648E+03 E0= -.68199149E+03  d E =-.996789E-02  mag=     2.0000

       N       E                     dE             d eps       ncg     rms          rms(c)
...
DAV:   4    -0.682001375241E+03    0.65041E-01   -0.25137E-01  1028   0.190E+00    0.147E+00
DAV:   5    -0.681997127634E+03    0.42476E-02   -0.11742E-01  1164   0.140E+00    0.699E-01
DAV:   6    -0.681997138806E+03   -0.11173E-04   -0.17168E-02  1092   0.516E-01    0.569E-01
DAV:   7    -0.681996835657E+03    0.30315E-03   -0.67043E-03  1184   0.262E-01    0.335E-01
DAV:   8    -0.681996551392E+03    0.28426E-03   -0.23081E-03  1180   0.220E-01    0.230E-01
DAV:   9    -0.681996475286E+03    0.76106E-04   -0.12974E-03   944   0.155E-01
   1 F= -.68199648E+03 E0= -.68199149E+03  d E =-.996789E-02  mag=     2.0000

  free  energy   TOTEN  =      -681.99647529 eV
  energy  without entropy=     -681.98650740  energy(sigma->0) =     -681.99149134
```

It started from PET-MAD's structure, slightly shaken. In 18 steps F fell by 6.62 eV, E0 ended at −681.9915 eV, and the largest force ended at 0.059 eV/Å. The cell's moment is 2.00 μB, against 0.00 without the defect. The relaxation and the second sampling of k took 59 min of wall time on 16 CPU cores.

Its atoms are H 1 to 32, N 33 to 48, Ni 49 to 65 and Br 66 to 81. These are the relaxed atoms nearest to the defect, and any others that moved far, with the moments that VASP found in their spheres.

| Atom | From the defect (Å) | Offset x, y, z (Å) | Moved (Å) | Moment (μB) |
|---|---|---|---|---|
| Ni65 (the defect's) | 0.00 | 0.00 0.00 0.00 |  | 1.12 |
| N38 | 1.95 | 1.38 1.38 0.01 | 0.15 | 0.04 |
| Br71 | 2.26 | −0.61 −0.60 −2.09 | 0.39 | 0.13 |
| Br73 | 2.27 | −0.60 −0.60 2.10 | 0.37 | 0.12 |
| Ni62 | 2.27 | 2.18 −0.62 0.01 | 0.52 | 1.60 |
| Ni64 | 2.27 | −0.62 2.18 0.02 | 0.52 | 1.60 |
| H10 | 2.69 | 1.81 1.81 −0.80 | 0.17 | 0.00 |
| H9 | 2.69 | 1.81 1.81 0.83 | 0.18 | 0.00 |
| Ni49 | 2.72 | −2.68 −0.44 0.01 | 0.08 | 1.69 |
| Ni51 | 2.72 | −0.45 −2.68 0.02 | 0.08 | 1.69 |
| N43 | 2.91 | 1.53 −2.47 0.01 | 0.09 | 0.06 |
| N41 | 2.91 | −2.47 1.54 0.02 | 0.09 | 0.06 |
| N36 | 3.38 | −2.39 −2.39 0.02 | 0.01 | 0.05 |
| H12 | 3.41 | 1.17 1.17 −2.98 | 0.07 | 0.00 |

These pairs are much closer than any of their kind in the perfect crystal: Ni–Ni at 2.27 Å and Ni–Ni at 2.27 Å.

VASP's levels round the last filled one were these, in eV.

```
 spin component 1
 k-point     1 :       0.2300   -0.2300    0.2500
  band No.  band energies     occupation
    192       1.4572      1.00000
    193       1.5251      1.00000
    194       1.8319      1.00000
    195       1.9836      1.00000
    196       2.0122      1.00000
    197       2.0767      1.00000
    198       4.0976      0.00000
    199       4.1528      0.00000
    200       4.2784      0.00000
    201       4.3219      0.00000
    202       4.3728      0.00000
    203       4.3850      0.00000
 spin component 2
 k-point     1 :       0.2300   -0.2300    0.2500
  band No.  band energies     occupation
    190       1.6447      1.00000
    191       1.7647      1.00000
    192       1.9121      1.00000
    193       1.9645      1.00000
    194       2.0224      1.00000
    195       2.1001      0.69076
    196       2.1142      0.30924
    197       3.8426      0.00000
    198       3.8813      0.00000
    199       3.9048      0.00000
    200       3.9237      0.00000
    201       4.1007      0.00000
```

The mean potential at the atoms differs from the perfect cell's so that −0.104 eV is added to each, and the perfect cell's highest filled level, 1.890 eV, is taken away. The shares are from VASP's projections on the atoms.

| Spin | Band | Level (eV) | Filling | Atoms spanned | Largest shares |
|---|---|---|---|---|---|
| up | 197 | 0.08 | 1.00 | 12.9 | Ni54 15%, Ni56 13%, N46 12% |
| up | 198 | 2.10 | 0.00 | 8.5 | Ni50 15%, Ni52 14%, Ni58 13% |
| down | 195 | 0.11 | 0.69 | 25 | Ni50 6%, Ni58 6%, Ni52 6% |
| down | 196 | 0.12 | 0.31 | 31.2 | N45 5%, N47 5%, N39 5% |
| down | 197 | 1.85 | 0.00 | 3 | Ni64 43%, Ni62 39%, Ni65 3% |
| down | 198 | 1.89 | 0.00 | 5.4 | Ni65 34%, Ni51 17%, Ni49 15% |
| down | 199 | 1.91 | 0.00 | 3.5 | Ni62 37%, Ni64 37%, Ni65 9% |
| down | 200 | 1.93 | 0.00 | 4.5 | Ni62 32%, Ni64 32%, Ni65 9% |

The defect, or an ion beside it, has taken one or more electrons from the host, each of which leaves a hole. The orbital that holds the hole, or part of it, spans 25 atoms and lies near the valence band's edge, so the hole has gone to the band. From this start the defect doesn't localise that carrier, so this isn't counted as a charge state of its own. The carrier is taken as free, which leaves out any weaker binding.

##### Charge +1

VASP printed this energy after each step of the relaxation, in eV, and then these last iterations.

```
   1 F= -.67214878E+03 E0= -.67214876E+03  d E =-.365444E-04  mag=    -0.9997
   1 F= -.67687464E+03 E0= -.67687464E+03  d E =-.676875E+03  mag=    -1.0007
   2 F= -.67856778E+03 E0= -.67856778E+03  d E =-.678568E+03  mag=    -1.0004
   3 F= -.67898675E+03 E0= -.67898675E+03  d E =-.678987E+03  mag=    -0.9997
   4 F= -.67915764E+03 E0= -.67915764E+03  d E =-.679158E+03  mag=    -1.0001
   5 F= -.67914565E+03 E0= -.67914565E+03  d E =-.679146E+03  mag=    -1.0000
   6 F= -.67921362E+03 E0= -.67921362E+03  d E =-.679214E+03  mag=    -1.0001
   7 F= -.67922647E+03 E0= -.67922647E+03  d E =-.679226E+03  mag=    -0.9999
   8 F= -.67923729E+03 E0= -.67923729E+03  d E =-.679237E+03  mag=    -1.0001
   9 F= -.67924069E+03 E0= -.67924069E+03  d E =-.679241E+03  mag=    -0.9999
  10 F= -.67924327E+03 E0= -.67924327E+03  d E =-.679243E+03  mag=    -0.9999
  11 F= -.67924423E+03 E0= -.67924423E+03  d E =-.679244E+03  mag=    -0.9999
   1 F= -.67924511E+03 E0= -.67924511E+03  d E =-.592081E-24  mag=    -1.0000

       N       E                     dE             d eps       ncg     rms          rms(c)
DAV:   1    -0.679270880777E+03   -0.67927E+03   -0.13256E+00   856   0.313E+00    0.184E+00
DAV:   2    -0.679261929870E+03    0.89509E-02   -0.91124E-02  1132   0.161E+00    0.954E-01
DAV:   3    -0.679249990596E+03    0.11939E-01   -0.17654E-02  1084   0.568E-01    0.561E-01
DAV:   4    -0.679244169859E+03    0.58207E-02   -0.31806E-02   980   0.499E-01    0.201E-01
DAV:   5    -0.679245139626E+03   -0.96977E-03   -0.11700E-02  1136   0.381E-01    0.229E-01
DAV:   6    -0.679245106200E+03    0.33427E-04   -0.38591E-04   632   0.141E-01
   1 F= -.67924511E+03 E0= -.67924511E+03  d E =-.592081E-24  mag=    -1.0000

  free  energy   TOTEN  =      -679.24510620 eV
  energy  without entropy=     -679.24510620  energy(sigma->0) =     -679.24510620
```

It has 1 electron more than the nominal charges would give. It started from PET-MAD's structure, with the bonds round one or two ions bent to hold the extra charge, slightly shaken. In 13 steps F fell by 7.10 eV, E0 ended at −679.2451 eV, and the largest force ended at 0.023 eV/Å. The cell's moment is −1.00 μB, against 0.00 without the defect. The relaxation and the second sampling of k took 33 min of wall time on 16 CPU cores.

Its atoms are H 1 to 32, N 33 to 48, Ni 49 to 65 and Br 66 to 81. These are the relaxed atoms nearest to the defect, and any others that moved far, with the moments that VASP found in their spheres.

| Atom | From the defect (Å) | Offset x, y, z (Å) | Moved (Å) | Moment (μB) |
|---|---|---|---|---|
| Ni65 (the defect's) | 0.00 | 0.00 0.00 0.00 |  | −0.40 |
| Br73 | 2.22 | 0.00 0.00 2.22 | 0.44 | 0.10 |
| Br71 | 2.22 | 0.00 0.00 −2.22 | 0.44 | 0.10 |
| Ni51 | 2.36 | 0.00 −2.36 0.00 | 0.22 | 1.57 |
| Ni49 | 2.36 | −2.36 0.00 0.00 | 0.22 | 1.57 |
| Ni64 | 2.37 | 0.00 2.37 0.00 | 0.22 | 1.57 |
| Ni62 | 2.37 | 2.37 0.00 0.00 | 0.22 | 1.57 |
| N36 | 2.73 | −1.93 −1.93 −0.01 | 0.02 | 0.02 |
| N38 | 2.73 | 1.93 1.93 0.00 | 0.01 | 0.02 |
| N43 | 2.74 | 1.94 −1.93 −0.01 | 0.01 | 0.02 |
| N41 | 2.74 | −1.93 1.94 0.00 | 0.01 | 0.02 |
| H6 | 3.45 | −2.37 −2.37 −0.82 | 0.03 | 0.00 |
| H10 | 3.46 | 2.38 2.38 −0.81 | 0.02 | 0.00 |
| H19 | 3.46 | 2.38 −2.37 −0.82 | 0.03 | 0.00 |

On the way, 1 of the magnetic ions' moments turned over, so this energy also has that change of spin order in it.

These pairs are much closer than any of their kind in the perfect crystal: Ni–Ni at 2.36 Å, Ni–Ni at 2.36 Å, Ni–Ni at 2.37 Å and Ni–Ni at 2.37 Å.

VASP's levels round the last filled one were these, in eV.

```
 spin component 1
 k-point     1 :       0.2300   -0.2300    0.2500
  band No.  band energies     occupation
    191       1.4508      1.00000
    192       1.4807      1.00000
    193       1.9921      1.00000
    194       2.0205      1.00000
    195       2.1027      1.00000
    196       2.3554      1.00000
    197       3.2254      0.00000
    198       4.2142      0.00000
    199       4.2669      0.00000
    200       4.3674      0.00000
    201       4.4303      0.00000
    202       4.4585      0.00000
 spin component 2
 k-point     1 :       0.2300   -0.2300    0.2500
  band No.  band energies     occupation
    192       1.7007      1.00000
    193       1.8679      1.00000
    194       1.9516      1.00000
    195       2.0000      1.00000
    196       2.0534      1.00000
    197       2.0631      1.00000
    198       3.8074      0.00000
    199       3.8177      0.00000
    200       3.8233      0.00000
    201       3.8880      0.00000
    202       3.9244      0.00000
    203       3.9609      0.00000
```

The mean potential at the atoms differs from the perfect cell's so that −0.127 eV is added to each, and the perfect cell's highest filled level, 1.890 eV, is taken away. The shares are from VASP's projections on the atoms.

| Spin | Band | Level (eV) | Filling | Atoms spanned | Largest shares |
|---|---|---|---|---|---|
| up | 196 | 0.34 | 1.00 | 3.3 | Ni65 54%, Br71 5%, Br73 5% |
| up | 197 | 1.21 | 0.00 | 2.3 | Ni65 65%, Ni51 4%, Ni64 4% |
| down | 197 | 0.05 | 1.00 | 30.6 | N45 5%, N39 5%, Ni61 5% |
| down | 198 | 1.79 | 0.00 | 3.4 | Ni51 38%, Ni64 37%, Ni49 9% |
| down | 199 | 1.80 | 0.00 | 3.7 | Ni49 36%, Ni62 36%, Ni51 8% |
| down | 200 | 1.81 | 0.00 | 6.5 | Ni51 21%, Ni64 21%, Ni49 18% |
| down | 201 | 1.87 | 0.00 | 6.8 | Ni49 21%, Ni62 21%, Ni51 17% |
| down | 202 | 1.91 | 0.00 | 5.2 | Ni64 24%, Ni51 22%, Ni62 21% |
| down | 203 | 1.94 | 0.00 | 5.9 | Ni62 22%, Ni49 22%, Ni64 19% |

VASP's potentials at the atoms were these, in eV.

```
       1 -37.6969       2 -37.6898       3 -37.6753       4 -38.0652       5 -37.6767
       6 -38.0641       7 -37.7197       8 -37.6696       9 -38.0587      10 -38.0592
      11 -37.7235      12 -37.6987      13 -37.7228      14 -37.6934      15 -37.6742
      16 -37.7200      17 -37.6998      18 -37.7220      19 -38.0698      20 -37.6696
      21 -38.0665      22 -37.6746      23 -37.6979      24 -38.0688      25 -37.6727
      26 -37.6711      27 -37.6987      28 -37.7087      29 -37.7007      30 -37.7142
      31 -38.0695      32 -37.6977      33 -67.9589      34 -67.9898      35 -67.9621
      36 -68.5705      37 -68.0053      38 -68.5719      39 -68.0043      40 -67.9920
      41 -68.5724      42 -68.0024      43 -68.5689      44 -67.9573      45 -68.0089
      46 -67.9358      47 -68.0075      48 -67.9890      49 -94.8766      50 -94.5393
      51 -94.8825      52 -94.5394      53 -94.5368      54 -94.4590      55 -94.5345
      56 -94.4622      57 -94.4638      58 -94.5326      59 -94.4646      60 -94.5320
      61 -94.5356      62 -94.8742      63 -94.5341      64 -94.8800      65 -93.4369
      66 -67.9097      67 -67.5143      68 -67.9144      69 -67.5186      70 -67.9115
      71 -67.6222      72 -67.9118      73 -67.6130      74 -67.9198      75 -67.5137
      76 -67.9154      77 -67.5133      78 -67.9170      79 -67.4877      80 -67.9166
      81 -67.4803
```

The point-charge model gives +0.285 eV for the images. Beyond 5.53 Å the 30 far atoms' potentials differ from the model's by −0.133 V, with a scatter of 0.033 V. So E_corr = 0.285 − (+1)(−0.133) = +0.418 eV.

E_defect − E_perfect = −679.2451 − (−668.4000) = −10.845 eV.

With the second sampling of k the same atoms gave this.

```
   1 F= -.67960641E+03 E0= -.67960641E+03  d E =-.298009E-18  mag=    -1.0064
```

There the difference is −679.6064 − (−668.3946) = −11.212 eV. The error bar is √(0.367² + 0.033² + 0.001²), which is rounded to 0.37 eV.

Against the pure elements, with E_F = 0, E_f = −10.845 + (0.418) − (−10.351) + (+1)(2.018) = 1.94 ± 0.37 eV. It becomes 1.94 − (0.03) = 1.91 eV when fixed by the rival phases.

##### Charge 0

VASP printed this energy after each step of the relaxation, in eV, and then these last iterations.

```
   1 F= -.66942549E+03 E0= -.66942549E+03  d E =-.337443E-27  mag=     0.0001
   1 F= -.67280955E+03 E0= -.67280955E+03  d E =-.113567E-21  mag=     6.0000
   1 F= -.67472343E+03 E0= -.67472343E+03  d E =-.963704E-18  mag=     4.0030
   1 F= -.67531892E+03 E0= -.67531892E+03  d E =-.195986E-13  mag=     6.0055
   1 F= -.67563925E+03 E0= -.67563925E+03  d E =-.442175E-18  mag=     6.0003
   1 F= -.67572967E+03 E0= -.67572967E+03  d E =-.500931E-16  mag=     6.0000
   1 F= -.67576299E+03 E0= -.67576299E+03  d E =-.217973E-18  mag=     6.0000
   1 F= -.67577402E+03 E0= -.67577402E+03  d E =-.167329E-25  mag=     6.0000
   1 F= -.67577911E+03 E0= -.67577911E+03  d E =-.430991E-11  mag=     6.0000
   1 F= -.67577948E+03 E0= -.67577948E+03  d E =-.273307E-11  mag=     6.0000
   1 F= -.67578350E+03 E0= -.67578350E+03  d E =-.132412E-11  mag=     6.0000

       N       E                     dE             d eps       ncg     rms          rms(c)
...
DAV:   5    -0.675787362893E+03   -0.20979E-01   -0.22168E-01  1072   0.171E+00    0.837E-01
DAV:   6    -0.675786121659E+03    0.12412E-02   -0.63659E-03  1088   0.596E-01    0.612E-01
DAV:   7    -0.675784530867E+03    0.15908E-02   -0.34606E-03  1128   0.277E-01    0.498E-01
DAV:   8    -0.675783596052E+03    0.93482E-03   -0.76675E-03  1200   0.336E-01    0.247E-01
DAV:   9    -0.675783552891E+03    0.43161E-04   -0.20316E-03  1004   0.355E-01    0.227E-01
DAV:  10    -0.675783499136E+03    0.53754E-04   -0.76506E-04   760   0.185E-01
   1 F= -.67578350E+03 E0= -.67578350E+03  d E =-.132412E-11  mag=     6.0000

  free  energy   TOTEN  =      -675.78349914 eV
  energy  without entropy=     -675.78349914  energy(sigma->0) =     -675.78349914
```

It has 2 electrons more than the nominal charges would give. It started from PET-MAD's structure, with the bonds round one or two ions bent to hold the extra charge, slightly shaken. In 11 steps F fell by 6.36 eV, E0 ended at −675.7835 eV, and the largest force ended at 0.031 eV/Å. The cell's moment is 6.00 μB, against 0.00 without the defect. The relaxation and the second sampling of k took 49 min of wall time on 16 CPU cores.

Its atoms are H 1 to 32, N 33 to 48, Ni 49 to 65 and Br 66 to 81. These are the relaxed atoms nearest to the defect, and any others that moved far, with the moments that VASP found in their spheres.

| Atom | From the defect (Å) | Offset x, y, z (Å) | Moved (Å) | Moment (μB) |
|---|---|---|---|---|
| Ni65 (the defect's) | 0.00 | 0.00 0.00 0.00 |  | 0.53 |
| Br73 | 2.19 | −0.07 0.02 2.19 | 0.60 | 0.02 |
| Ni62 | 2.28 | 2.26 0.01 −0.31 | 0.18 | 1.43 |
| Br71 | 2.30 | −0.02 0.01 −2.30 | 0.33 | 0.04 |
| Ni49 | 2.33 | −2.31 0.02 −0.25 | 0.16 | −1.56 |
| Ni51 | 2.34 | 0.02 −2.33 −0.26 | 0.22 | 1.58 |
| Ni64 | 2.35 | 0.01 2.34 −0.24 | 0.18 | 1.58 |
| N36 | 2.73 | −1.93 −1.92 −0.24 | 0.06 | 0.01 |
| N41 | 2.75 | −1.93 1.95 −0.22 | 0.05 | 0.01 |
| N43 | 2.76 | 1.95 −1.94 −0.27 | 0.09 | 0.03 |
| N38 | 2.76 | 1.94 1.95 −0.27 | 0.09 | 0.03 |
| H4 | 3.40 | −2.38 −2.36 0.56 | 0.06 | 0.00 |
| H24 | 3.41 | 2.41 −2.36 0.53 | 0.09 | 0.00 |
| H9 | 3.42 | 2.40 2.37 0.54 | 0.09 | 0.00 |

On the way, 4 of the magnetic ions' moments turned over, so this energy also has that change of spin order in it.

These pairs are much closer than any of their kind in the perfect crystal: Ni–Ni at 2.28 Å, Ni–Ni at 2.33 Å, Ni–Ni at 2.34 Å and Ni–Ni at 2.35 Å.

VASP's levels round the last filled one were these, in eV.

```
 spin component 1
 k-point     1 :       0.2300   -0.2300    0.2500
  band No.  band energies     occupation
    195       1.9116      1.00000
    196       1.9761      1.00000
    197       2.0597      1.00000
    198       2.1533      1.00000
    199       2.3964      1.00000
    200       2.5018      1.00000
    201       4.0880      0.00000
    202       4.1401      0.00000
    203       4.2075      0.00000
    204       4.2895      0.00000
    205       4.3288      0.00000
    206       4.4169      0.00000
 spin component 2
 k-point     1 :       0.2300   -0.2300    0.2500
  band No.  band energies     occupation
    189       1.9956      1.00000
    190       2.0626      1.00000
    191       2.0986      1.00000
    192       2.1603      1.00000
    193       2.1933      1.00000
    194       2.6778      1.00000
    195       3.9738      0.00000
    196       4.0947      0.00000
    197       4.1939      0.00000
    198       4.2272      0.00000
    199       4.2602      0.00000
    200       4.3155      0.00000
```

The mean potential at the atoms differs from the perfect cell's so that −0.143 eV is added to each, and the perfect cell's highest filled level, 1.890 eV, is taken away. The shares are from VASP's projections on the atoms.

| Spin | Band | Level (eV) | Filling | Atoms spanned | Largest shares |
|---|---|---|---|---|---|
| up | 198 | 0.12 | 1.00 | 27.4 | Ni54 8%, Ni50 7%, Ni57 7% |
| up | 199 | 0.36 | 1.00 | 7.5 | Ni65 24%, Ni62 23%, Ni49 8% |
| up | 200 | 0.47 | 1.00 | 5.7 | Ni65 37%, Ni51 12%, Ni64 11% |
| up | 201 | 2.06 | 0.00 | 4.2 | Ni49 35%, Ni56 32%, Ni58 9% |
| down | 192 | 0.13 | 1.00 | 1.4 | Ni65 83%, Ni62 5% |
| down | 193 | 0.16 | 1.00 | 2.7 | Ni65 59%, Br73 10%, Br71 6% |
| down | 194 | 0.65 | 1.00 | 5.2 | Ni65 33%, Ni62 26%, Ni49 7% |
| down | 195 | 1.94 | 0.00 | 5.9 | Ni51 26%, Ni64 25%, Ni56 17% |

E_defect − E_perfect = −675.7835 − (−668.4000) = −7.384 eV.

With the second sampling of k the same atoms gave this.

```
   1 F= -.67541155E+03 E0= -.67541155E+03  d E =-.340168E-18  mag=     6.0000
```

There the difference is −675.4116 − (−668.3946) = −7.017 eV. The error bar is √(0.367² + 0.002²), which is rounded to 0.37 eV.

Against the pure elements, with E_F = 0, E_f = −7.384 − (−10.351) = 2.97 ± 0.37 eV. It becomes 2.97 − (0.03) = 2.94 eV when fixed by the rival phases.

##### Its transition levels

Its lowest states cross where E_F = (2.97 − (1.94))/1 = 1.03 eV, from +1 to 0.

#### The Ni-on-H antisite, on site H1

##### Charge +1, from the atoms of charge 0

VASP printed this energy after each step of the relaxation, in eV, and then these last iterations.

```
   1 F= -.67596469E+03 E0= -.67596469E+03  d E =-.289831E-19  mag=     2.0000
   1 F= -.67603841E+03 E0= -.67603841E+03  d E =-.676038E+03  mag=     2.0000
   2 F= -.67610020E+03 E0= -.67610020E+03  d E =-.676100E+03  mag=     2.0000
   3 F= -.67610846E+03 E0= -.67610846E+03  d E =-.676108E+03  mag=     2.0000
   4 F= -.67611628E+03 E0= -.67611628E+03  d E =-.676116E+03  mag=     2.0000
   5 F= -.67612361E+03 E0= -.67612361E+03  d E =-.676124E+03  mag=     2.0000
   6 F= -.67613103E+03 E0= -.67613103E+03  d E =-.676131E+03  mag=     2.0000
   7 F= -.67613536E+03 E0= -.67613536E+03  d E =-.676135E+03  mag=     2.0000
   8 F= -.67614121E+03 E0= -.67614121E+03  d E =-.676141E+03  mag=     2.0000
   9 F= -.67619568E+03 E0= -.67619568E+03  d E =-.676196E+03  mag=     2.0000
  10 F= -.67618259E+03 E0= -.67618259E+03  d E =-.676183E+03  mag=     2.0000
  11 F= -.67624941E+03 E0= -.67624941E+03  d E =-.676249E+03  mag=     2.0000
  12 F= -.67631397E+03 E0= -.67631397E+03  d E =-.676314E+03  mag=     2.0000
  13 F= -.67639312E+03 E0= -.67639312E+03  d E =-.676393E+03  mag=     2.0000
  14 F= -.67642302E+03 E0= -.67642302E+03  d E =-.676423E+03  mag=     2.0000
  15 F= -.67644204E+03 E0= -.67644204E+03  d E =-.676442E+03  mag=     2.0000
  16 F= -.67645411E+03 E0= -.67645411E+03  d E =-.676454E+03  mag=     2.0000
  17 F= -.67647035E+03 E0= -.67647035E+03  d E =-.676470E+03  mag=     2.0000
  18 F= -.67647947E+03 E0= -.67647947E+03  d E =-.676479E+03  mag=     2.0000
  19 F= -.67648472E+03 E0= -.67648472E+03  d E =-.676485E+03  mag=     2.0000
  20 F= -.67648881E+03 E0= -.67648881E+03  d E =-.676489E+03  mag=     2.0000
  21 F= -.67649188E+03 E0= -.67649188E+03  d E =-.676492E+03  mag=     2.0000
   1 F= -.67649337E+03 E0= -.67649337E+03  d E =-.233837E-13  mag=     2.0000

       N       E                     dE             d eps       ncg     rms          rms(c)
...
DAV:   4    -0.676489679413E+03    0.20520E-01   -0.12037E-01   900   0.938E-01    0.304E-01
DAV:   5    -0.676493877389E+03   -0.41980E-02   -0.43135E-02   932   0.644E-01    0.409E-01
DAV:   6    -0.676493750127E+03    0.12726E-03   -0.18710E-03  1104   0.336E-01    0.270E-01
DAV:   7    -0.676493426167E+03    0.32396E-03   -0.70512E-04   704   0.157E-01    0.190E-01
DAV:   8    -0.676493404422E+03    0.21745E-04   -0.17232E-03   928   0.109E-01    0.919E-02
DAV:   9    -0.676493374982E+03    0.29440E-04   -0.20656E-04   488   0.977E-02
   1 F= -.67649337E+03 E0= -.67649337E+03  d E =-.233837E-13  mag=     2.0000

  free  energy   TOTEN  =      -676.49337498 eV
  energy  without entropy=     -676.49337498  energy(sigma->0) =     -676.49337498
```

At this charge every ion could keep its nominal one. It started from an earlier relaxed structure of charge 0, whose atoms had ended in other places. In 23 steps F fell by 0.53 eV, E0 ended at −676.4934 eV, and the largest force ended at 0.032 eV/Å. The cell's moment is 2.00 μB, against 0.00 without the defect. The relaxation and the second sampling of k took 62 min of wall time on 16 CPU cores.

Its atoms are H 1 to 31, N 32 to 47, Ni 48 to 64 and Br 65 to 80. These are the relaxed atoms nearest to the defect, and any others that moved far, with the moments that VASP found in their spheres.

| Atom | From the defect (Å) | Offset x, y, z (Å) | Moved (Å) | Moment (μB) |
|---|---|---|---|---|
| Ni48 (the defect's) | 0.00 | 0.00 0.00 0.00 | 1.54 | 1.65 |
| N33 | 1.89 | −1.82 −0.32 −0.40 | 0.19 | 0.05 |
| N44 | 2.18 | 2.16 −0.17 −0.18 | 0.24 | −0.01 |
| H17 | 2.26 | −1.81 0.05 −1.36 | 0.54 | 0.00 |
| H22 | 2.34 | 2.21 0.42 0.65 | 0.40 | 0.00 |
| H12 | 2.38 | 2.12 0.44 −0.99 | 0.36 | 0.00 |
| Br70 | 2.49 | 0.20 1.78 1.73 | 0.08 | 0.15 |
| Br71 | 2.70 | 0.22 −2.14 1.63 | 0.11 | 0.02 |
| Br80 | 2.76 | 0.21 1.75 −2.12 | 0.11 | 0.15 |
| Ni50 | 2.93 | −1.82 −2.26 −0.39 | 0.24 | −1.65 |
| Ni61 | 3.07 | 2.14 −2.19 −0.21 | 0.05 | −1.67 |
| Br73 | 3.12 | 0.27 −2.25 −2.14 | 0.05 | 0.01 |
| H5 | 3.44 | −2.08 −0.52 2.69 | 0.09 | 0.00 |
| Ni51 | 3.66 | 0.24 −0.32 3.64 | 0.09 | 1.68 |

VASP's levels round the last filled one were these, in eV.

```
 spin component 1
 k-point     1 :       0.2300   -0.2300    0.2500
  band No.  band energies     occupation
    192       1.7668      1.00000
    193       1.8922      1.00000
    194       1.9456      1.00000
    195       1.9660      1.00000
    196       2.0338      1.00000
    197       2.1258      1.00000
    198       4.0286      0.00000
    199       4.2422      0.00000
    200       4.3113      0.00000
    201       4.3834      0.00000
    202       4.4132      0.00000
    203       4.5129      0.00000
 spin component 2
 k-point     1 :       0.2300   -0.2300    0.2500
  band No.  band energies     occupation
    190       1.6268      1.00000
    191       1.8238      1.00000
    192       1.8921      1.00000
    193       2.0471      1.00000
    194       2.1244      1.00000
    195       2.2327      1.00000
    196       3.7393      0.00000
    197       3.8930      0.00000
    198       4.1761      0.00000
    199       4.2299      0.00000
    200       4.3556      0.00000
    201       4.3979      0.00000
```

The mean potential at the atoms differs from the perfect cell's so that −0.148 eV is added to each, and the perfect cell's highest filled level, 1.890 eV, is taken away. The shares are from VASP's projections on the atoms.

| Spin | Band | Level (eV) | Filling | Atoms spanned | Largest shares |
|---|---|---|---|---|---|
| up | 197 | 0.09 | 1.00 | 25.6 | N33 9%, Ni48 8%, Ni64 6% |
| up | 198 | 1.99 | 0.00 | 2.9 | Ni61 51%, Ni60 27%, Ni58 9% |
| down | 195 | 0.20 | 1.00 | 8.1 | N33 22%, Ni50 21%, Ni48 12% |
| down | 196 | 1.70 | 0.00 | 2.4 | Ni48 53%, Ni56 36% |
| down | 197 | 1.86 | 0.00 | 3.3 | Ni48 46%, Ni64 29%, Ni56 8% |

VASP's potentials at the atoms were these, in eV.

```
       1 -37.7747       2 -37.7128       3 -37.6821       4 -37.7689       5 -37.6294
       6 -37.6567       7 -37.7378       8 -37.7394       9 -37.7334      10 -37.7775
      11 -37.7542      12 -38.6092      13 -37.7560      14 -37.8003      15 -37.6614
      16 -37.7616      17 -37.5147      18 -37.7359      19 -37.7135      20 -37.7558
      21 -37.7431      22 -38.6912      23 -37.7130      24 -37.7287      25 -37.8103
      26 -37.6499      27 -37.7680      28 -37.6426      29 -37.7439      30 -37.7317
      31 -37.7812      32 -68.1171      33 -67.4156      34 -68.0198      35 -67.9832
      36 -67.9396      37 -68.0435      38 -67.9482      39 -67.9952      40 -68.0565
      41 -68.1062      42 -68.0206      43 -68.0232      44 -68.8673      45 -68.0925
      46 -68.0630      47 -68.0930      48 -94.8209      49 -94.5636      50 -94.4206
      51 -94.5455      52 -94.4608      53 -94.4543      54 -94.5659      55 -94.4623
      56 -94.7755      57 -94.5874      58 -94.5654      59 -94.5356      60 -94.7973
      61 -94.8433      62 -94.5557      63 -94.5481      64 -94.6165      65 -67.8304
      66 -67.6647      67 -67.8266      68 -67.4526      69 -67.8336      70 -67.9772
      71 -67.9910      72 -67.5051      73 -67.9255      74 -67.4259      75 -67.7279
      76 -67.6448      77 -67.8253      78 -67.5145      79 -67.7745      80 -67.8241
```

The point-charge model gives +0.285 eV for the images. Beyond 5.53 Å the 20 far atoms' potentials differ from the model's by −0.095 V, with a scatter of 0.058 V. So E_corr = 0.285 − (+1)(−0.095) = +0.380 eV.

E_defect − E_perfect = −676.4934 − (−668.4000) = −8.093 eV.

With the second sampling of k the same atoms gave this.

```
   1 F= -.67648957E+03 E0= -.67648957E+03  d E =-.388856E-17  mag=     2.0000
```

There the difference is −676.4896 − (−668.3946) = −8.095 eV. The error bar is √(0.002² + 0.058² + 0.001²), which is rounded to 0.06 eV.

Against the pure elements, with E_F = 0, E_f = −8.093 + (0.380) − (−10.351) + (−3.410) + (+1)(2.018) = 1.25 ± 0.06 eV. It becomes 1.25 − (0.03) + (−0.66) = 0.56 eV when fixed by the rival phases.

##### Charge +1, another start

VASP printed this energy after each step of the relaxation, in eV, and then these last iterations.

```
   1 F= -.65066766E+03 E0= -.65066766E+03  d E =-.707993E-21  mag=     2.0000
   1 F= -.66915168E+03 E0= -.66915168E+03  d E =-.669152E+03  mag=     2.0000
   2 F= -.67246120E+03 E0= -.67246120E+03  d E =-.672461E+03  mag=     2.0000
   3 F= -.67440173E+03 E0= -.67440173E+03  d E =-.674402E+03  mag=     2.0000
   4 F= -.67506045E+03 E0= -.67506045E+03  d E =-.675060E+03  mag=     2.0000
   5 F= -.67545042E+03 E0= -.67545042E+03  d E =-.675450E+03  mag=     2.0000
   6 F= -.67548992E+03 E0= -.67548992E+03  d E =-.675490E+03  mag=     2.0000
   7 F= -.67574025E+03 E0= -.67574025E+03  d E =-.675740E+03  mag=     2.0000
   8 F= -.67578920E+03 E0= -.67578920E+03  d E =-.675789E+03  mag=     2.0000
   9 F= -.67585272E+03 E0= -.67585272E+03  d E =-.675853E+03  mag=     2.0000
  10 F= -.67589007E+03 E0= -.67589007E+03  d E =-.675890E+03  mag=     2.0000
  11 F= -.67590858E+03 E0= -.67590858E+03  d E =-.675909E+03  mag=     2.0000
  12 F= -.67591684E+03 E0= -.67591684E+03  d E =-.675917E+03  mag=     2.0000
  13 F= -.67592573E+03 E0= -.67592573E+03  d E =-.675926E+03  mag=     2.0000
  14 F= -.67593393E+03 E0= -.67593393E+03  d E =-.675934E+03  mag=     2.0000
  15 F= -.67595661E+03 E0= -.67595661E+03  d E =-.675957E+03  mag=     2.0000
  16 F= -.67549605E+03 E0= -.67549605E+03  d E =-.675496E+03  mag=     2.0000
  17 F= -.67594308E+03 E0= -.67594308E+03  d E =-.675943E+03  mag=     2.0000
  18 F= -.67584309E+03 E0= -.67584309E+03  d E =-.675843E+03  mag=     2.0000
  19 F= -.67596882E+03 E0= -.67596882E+03  d E =-.675969E+03  mag=     2.0000
  20 F= -.67599923E+03 E0= -.67599923E+03  d E =-.675999E+03  mag=     2.0000
  21 F= -.67604680E+03 E0= -.67604680E+03  d E =-.676047E+03  mag=     2.0000
  22 F= -.67609165E+03 E0= -.67609165E+03  d E =-.676092E+03  mag=     2.0000
  23 F= -.67614968E+03 E0= -.67614968E+03  d E =-.676150E+03  mag=     2.0000
  24 F= -.67619447E+03 E0= -.67619447E+03  d E =-.676194E+03  mag=     2.0000
  25 F= -.67620996E+03 E0= -.67620996E+03  d E =-.676210E+03  mag=     2.0000
  26 F= -.67627570E+03 E0= -.67627570E+03  d E =-.676276E+03  mag=     2.0000
  27 F= -.67631776E+03 E0= -.67631776E+03  d E =-.676318E+03  mag=     2.0000
  28 F= -.67634047E+03 E0= -.67634047E+03  d E =-.676340E+03  mag=     2.0000
  29 F= -.67636432E+03 E0= -.67636432E+03  d E =-.676364E+03  mag=     2.0000
  30 F= -.67639178E+03 E0= -.67639178E+03  d E =-.676392E+03  mag=     2.0000
  31 F= -.67641206E+03 E0= -.67641206E+03  d E =-.676412E+03  mag=     2.0000
  32 F= -.67642211E+03 E0= -.67642211E+03  d E =-.676422E+03  mag=     2.0000
  33 F= -.67643817E+03 E0= -.67643817E+03  d E =-.676438E+03  mag=     2.0000
  34 F= -.67644629E+03 E0= -.67644629E+03  d E =-.676446E+03  mag=     2.0000
  35 F= -.67645104E+03 E0= -.67645104E+03  d E =-.676451E+03  mag=     2.0000
  36 F= -.67645430E+03 E0= -.67645430E+03  d E =-.676454E+03  mag=     2.0000
  37 F= -.67645648E+03 E0= -.67645648E+03  d E =-.676456E+03  mag=     2.0000
   1 F= -.67645784E+03 E0= -.67645784E+03  d E =-.104244E-18  mag=     2.0000

       N       E                     dE             d eps       ncg     rms          rms(c)
...
DAV:   3    -0.676478856075E+03    0.43105E-01   -0.62572E-02  1072   0.901E-01    0.124E+00
DAV:   4    -0.676453779388E+03    0.25077E-01   -0.14315E-01  1040   0.142E+00    0.547E-01
DAV:   5    -0.676458095016E+03   -0.43156E-02   -0.43962E-02   912   0.598E-01    0.473E-01
DAV:   6    -0.676458034215E+03    0.60801E-04   -0.26834E-03  1088   0.245E-01    0.318E-01
DAV:   7    -0.676457760787E+03    0.27343E-03   -0.22282E-03  1056   0.170E-01    0.200E-01
DAV:   8    -0.676457840800E+03   -0.80013E-04   -0.79847E-04   768   0.111E-01
   1 F= -.67645784E+03 E0= -.67645784E+03  d E =-.104244E-18  mag=     2.0000

  free  energy   TOTEN  =      -676.45784080 eV
  energy  without entropy=     -676.45784080  energy(sigma->0) =     -676.45784080
```

At this charge every ion could keep its nominal one. It started from the perfect crystal's positions, slightly shaken. In 39 steps F fell by 25.79 eV, E0 ended at −676.4578 eV, and the largest force ended at 0.215 eV/Å. The cell's moment is 2.00 μB, against 0.00 without the defect. The relaxation and the second sampling of k took 142 min of wall time on 16 CPU cores.

Its atoms are H 1 to 31, N 32 to 47, Ni 48 to 64 and Br 65 to 80. These are the relaxed atoms nearest to the defect, and any others that moved far, with the moments that VASP found in their spheres.

| Atom | From the defect (Å) | Offset x, y, z (Å) | Moved (Å) | Moment (μB) |
|---|---|---|---|---|
| Ni48 (the defect's) | 0.00 | 0.00 0.00 0.00 | 1.14 | 1.61 |
| N33 | 1.87 | −0.48 0.04 −1.81 | 0.06 | 0.03 |
| N35 | 2.05 | −0.45 0.29 1.98 | 0.16 | 0.04 |
| H5 | 2.25 | −1.35 −0.18 1.79 | 0.88 | 0.00 |
| H17 | 2.48 | 0.10 0.65 −2.39 | 0.28 | 0.00 |
| Br71 | 2.52 | 1.73 −1.82 0.11 | 0.10 | 0.07 |
| Br70 | 2.60 | 1.59 2.05 0.10 | 0.18 | 0.16 |
| Ni51 | 2.66 | 1.77 0.06 1.98 | 0.13 | 1.64 |
| Ni50 | 2.84 | −0.38 −1.87 −2.11 | 0.32 | −1.65 |
| H3 | 2.92 | −0.25 −0.11 2.91 | 0.52 | 0.00 |
| Br68 | 2.97 | −2.34 −1.83 −0.04 | 0.08 | −0.11 |
| Ni52 | 3.05 | −2.39 0.34 −1.86 | 0.07 | −1.66 |
| Ni49 | 3.09 | −0.58 2.26 2.03 | 0.12 | 1.67 |
| Br69 | 3.28 | −2.40 2.23 0.08 | 0.03 | 0.01 |

VASP's levels round the last filled one were these, in eV.

```
 spin component 1
 k-point     1 :       0.2300   -0.2300    0.2500
  band No.  band energies     occupation
    192       1.6769      1.00000
    193       1.8022      1.00000
    194       1.8779      1.00000
    195       2.0371      1.00000
    196       2.0993      1.00000
    197       2.1482      1.00000
    198       4.2070      0.00000
    199       4.2659      0.00000
    200       4.3449      0.00000
    201       4.3942      0.00000
    202       4.4649      0.00000
    203       4.4740      0.00000
 spin component 2
 k-point     1 :       0.2300   -0.2300    0.2500
  band No.  band energies     occupation
    190       1.7519      1.00000
    191       1.9204      1.00000
    192       1.9877      1.00000
    193       2.0544      1.00000
    194       2.0890      1.00000
    195       2.1774      1.00000
    196       3.7778      0.00000
    197       3.8707      0.00000
    198       4.0405      0.00000
    199       4.1647      0.00000
    200       4.2589      0.00000
    201       4.2962      0.00000
```

The mean potential at the atoms differs from the perfect cell's so that −0.149 eV is added to each, and the perfect cell's highest filled level, 1.890 eV, is taken away. The shares are from VASP's projections on the atoms.

| Spin | Band | Level (eV) | Filling | Atoms spanned | Largest shares |
|---|---|---|---|---|---|
| up | 197 | 0.11 | 1.00 | 15.2 | N45 12%, N33 12%, Ni54 10% |
| up | 198 | 2.17 | 0.00 | 7 | Ni50 22%, Ni53 20%, Ni55 13% |
| down | 195 | 0.14 | 1.00 | 8.1 | N33 22%, Ni50 21%, Ni48 13% |
| down | 196 | 1.74 | 0.00 | 2.7 | Ni48 52%, Ni51 32%, Ni62 4% |
| down | 197 | 1.83 | 0.00 | 3.6 | Ni51 45%, Ni48 22%, Ni64 11% |
| down | 198 | 2.00 | 0.00 | 4.5 | Ni48 43%, Ni51 11%, Ni62 10% |

VASP's potentials at the atoms were these, in eV.

```
       1 -37.7425       2 -37.7266       3 -38.7026       4 -37.7022       5 -38.4951
       6 -37.7087       7 -37.7021       8 -37.8133       9 -37.8213      10 -37.6960
      11 -37.8109      12 -37.7016      13 -37.7492      14 -37.6744      15 -37.7159
      16 -37.6955      17 -37.2121      18 -37.8959      19 -37.5795      20 -37.7955
      21 -37.6010      22 -37.7497      23 -37.9216      24 -37.6692      25 -37.6813
      26 -37.7442      27 -37.7233      28 -37.7429      29 -37.7290      30 -37.8209
      31 -37.7354      32 -67.9767      33 -67.4616      34 -67.9925      35 -68.9073
      36 -68.0260      37 -68.1452      38 -68.0261      39 -68.0559      40 -68.1454
      41 -67.9886      42 -68.2932      43 -67.9107      44 -68.0023      45 -67.9544
      46 -68.0051      47 -68.0345      48 -94.8616      49 -94.7478      50 -94.5157
      51 -95.1067      52 -94.4923      53 -94.5756      54 -94.4490      55 -94.5278
      56 -94.5166      57 -94.4342      58 -94.5100      59 -94.4507      60 -94.4754
      61 -94.5645      62 -94.6671      63 -94.4950      64 -94.6711      65 -67.9306
      66 -67.4925      67 -67.8422      68 -67.6510      69 -67.8285      70 -67.9308
      71 -68.2407      72 -67.7609      73 -67.8764      74 -67.5573      75 -67.8076
      76 -67.4808      77 -67.7815      78 -67.4244      79 -67.7733      80 -67.4495
```

The point-charge model gives +0.285 eV for the images. Beyond 5.53 Å the 20 far atoms' potentials differ from the model's by −0.122 V, with a scatter of 0.056 V. So E_corr = 0.285 − (+1)(−0.122) = +0.407 eV.

E_defect − E_perfect = −676.4578 − (−668.4000) = −8.058 eV.

With the second sampling of k the same atoms gave this.

```
   1 F= -.67645526E+03 E0= -.67645526E+03  d E =-.177916E-19  mag=     2.0000
```

There the difference is −676.4553 − (−668.3946) = −8.061 eV. The error bar is √(0.003² + 0.056² + 0.007²), which is rounded to 0.06 eV.

Against the pure elements, with E_F = 0, E_f = −8.058 + (0.407) − (−10.351) + (−3.410) + (+1)(2.018) = 1.31 ± 0.06 eV. It becomes 1.31 − (0.03) + (−0.66) = 0.62 eV when fixed by the rival phases. The first start shown for this charge has a formation energy lower by 0.062 eV, and that one counts.

##### Charge 0, from the atoms of charge +1

VASP printed this energy after each step of the relaxation, in eV, and then these last iterations.

```
   1 F= -.67259289E+03 E0= -.67259288E+03  d E =-.727431E-05  mag=     1.0002
   1 F= -.67271220E+03 E0= -.67271220E+03  d E =-.672712E+03  mag=     1.0001
   2 F= -.67274518E+03 E0= -.67274518E+03  d E =-.672745E+03  mag=     0.9999
   3 F= -.67277015E+03 E0= -.67277015E+03  d E =-.672770E+03  mag=     0.9998
   4 F= -.67279021E+03 E0= -.67279021E+03  d E =-.672790E+03  mag=     1.0001
   5 F= -.67284112E+03 E0= -.67284112E+03  d E =-.672841E+03  mag=     1.0000
   6 F= -.67287051E+03 E0= -.67287051E+03  d E =-.672871E+03  mag=     1.0000
   7 F= -.67288752E+03 E0= -.67288752E+03  d E =-.672888E+03  mag=     0.9999
   8 F= -.67294483E+03 E0= -.67294483E+03  d E =-.672945E+03  mag=     1.0000
   9 F= -.67295837E+03 E0= -.67295837E+03  d E =-.672958E+03  mag=     1.0000
  10 F= -.67297040E+03 E0= -.67297040E+03  d E =-.672970E+03  mag=     0.9999
  11 F= -.67297953E+03 E0= -.67297953E+03  d E =-.672980E+03  mag=     0.9999
  12 F= -.67298250E+03 E0= -.67298250E+03  d E =-.672983E+03  mag=     1.0000
  13 F= -.67298510E+03 E0= -.67298510E+03  d E =-.672985E+03  mag=     1.0000
  14 F= -.67298699E+03 E0= -.67298699E+03  d E =-.672987E+03  mag=     1.0001
  15 F= -.67298799E+03 E0= -.67298799E+03  d E =-.672988E+03  mag=     1.0000
  16 F= -.67298857E+03 E0= -.67298857E+03  d E =-.672989E+03  mag=     1.0000
  17 F= -.67298763E+03 E0= -.67298763E+03  d E =-.672988E+03  mag=     1.0000
  18 F= -.67298918E+03 E0= -.67298918E+03  d E =-.672989E+03  mag=     1.0000
   1 F= -.67298905E+03 E0= -.67298905E+03  d E =-.537727E-18  mag=     1.0000

       N       E                     dE             d eps       ncg     rms          rms(c)
...
DAV:   2    -0.673014281122E+03    0.99533E-02   -0.16101E-01  1160   0.214E+00    0.111E+00
DAV:   3    -0.672998161508E+03    0.16120E-01   -0.20891E-02  1076   0.722E-01    0.730E-01
DAV:   4    -0.672987201278E+03    0.10960E-01   -0.52151E-02   980   0.705E-01    0.281E-01
DAV:   5    -0.672989368306E+03   -0.21670E-02   -0.25729E-02  1108   0.557E-01    0.280E-01
DAV:   6    -0.672989187382E+03    0.18092E-03   -0.10119E-03   856   0.263E-01    0.194E-01
DAV:   7    -0.672989052237E+03    0.13515E-03   -0.10036E-03   828   0.181E-01
   1 F= -.67298905E+03 E0= -.67298905E+03  d E =-.537727E-18  mag=     1.0000

  free  energy   TOTEN  =      -672.98905224 eV
  energy  without entropy=     -672.98905224  energy(sigma->0) =     -672.98905224
```

It has 1 electron more than the nominal charges would give. It started from an earlier relaxed structure of charge +1, whose atoms had ended in other places. In 20 steps F fell by 0.40 eV, E0 ended at −672.9891 eV, and the largest force ended at 0.039 eV/Å. The cell's moment is 1.00 μB, against 0.00 without the defect. The relaxation and the second sampling of k took 32 min of wall time on 16 CPU cores.

Its atoms are H 1 to 31, N 32 to 47, Ni 48 to 64 and Br 65 to 80. These are the relaxed atoms nearest to the defect, and any others that moved far, with the moments that VASP found in their spheres.

| Atom | From the defect (Å) | Offset x, y, z (Å) | Moved (Å) | Moment (μB) |
|---|---|---|---|---|
| Ni48 (the defect's) | 0.00 | 0.00 0.00 0.00 | 1.05 | 1.29 |
| N33 | 1.89 | −0.59 −0.43 −1.74 | 0.13 | 0.00 |
| N35 | 2.04 | −0.59 −0.25 1.94 | 0.09 | 0.03 |
| H5 | 2.38 | −1.40 −0.85 1.74 | 0.76 | 0.00 |
| Ni51 | 2.39 | 1.45 −0.78 1.73 | 0.36 | 1.40 |
| Br70 | 2.41 | 1.49 1.89 0.00 | 0.28 | 0.14 |
| H17 | 2.49 | −0.12 0.07 −2.49 | 0.20 | 0.00 |
| Ni49 | 2.77 | −0.82 1.73 2.00 | 0.15 | 1.66 |
| Br71 | 2.98 | 1.47 −2.59 0.02 | 0.20 | 0.01 |
| H3 | 2.98 | −0.40 −0.46 2.92 | 0.65 | 0.00 |
| Ni50 | 3.07 | −0.47 −2.36 −1.91 | 0.09 | −1.66 |
| Ni52 | 3.14 | −2.53 −0.23 −1.84 | 0.10 | −1.66 |
| Br69 | 3.16 | −2.66 1.72 0.07 | 0.07 | 0.01 |
| H22 | 3.23 | 3.07 −0.06 −1.00 | 0.07 | 0.00 |

These pairs are much closer than any of their kind in the perfect crystal: Ni–Ni at 2.39 Å.

VASP's levels round the last filled one were these, in eV.

```
 spin component 1
 k-point     1 :       0.2300   -0.2300    0.2500
  band No.  band energies     occupation
    192       1.7757      1.00000
    193       1.8681      1.00000
    194       1.9578      1.00000
    195       2.0131      1.00000
    196       2.0661      1.00000
    197       2.3703      1.00000
    198       4.1576      0.00000
    199       4.2619      0.00000
    200       4.3381      0.00000
    201       4.3828      0.00000
    202       4.4296      0.00000
    203       4.4688      0.00000
 spin component 2
 k-point     1 :       0.2300   -0.2300    0.2500
  band No.  band energies     occupation
    191       1.8930      1.00000
    192       1.9922      1.00000
    193       2.0158      1.00000
    194       2.1249      1.00000
    195       2.3267      1.00000
    196       2.8289      1.00000
    197       4.0400      0.00000
    198       4.1662      0.00000
    199       4.2262      0.00000
    200       4.3017      0.00000
    201       4.4077      0.00000
    202       4.4399      0.00000
```

The mean potential at the atoms differs from the perfect cell's so that −0.141 eV is added to each, and the perfect cell's highest filled level, 1.890 eV, is taken away. The shares are from VASP's projections on the atoms.

| Spin | Band | Level (eV) | Filling | Atoms spanned | Largest shares |
|---|---|---|---|---|---|
| up | 197 | 0.34 | 1.00 | 6.8 | Ni48 29%, N33 22%, Ni50 7% |
| up | 198 | 2.13 | 0.00 | 5 | Ni61 26%, Ni63 23%, Ni60 22% |
| down | 195 | 0.30 | 1.00 | 3.7 | Ni48 48%, N33 15%, Ni50 11% |
| down | 196 | 0.80 | 1.00 | 3.5 | Ni48 39%, Ni51 35%, N33 7% |
| down | 197 | 2.01 | 0.00 | 1.8 | Ni49 75%, Ni48 4%, Ni64 4% |

E_defect − E_perfect = −672.9891 − (−668.4000) = −4.589 eV.

With the second sampling of k the same atoms gave this.

```
   1 F= -.67298346E+03 E0= -.67298346E+03  d E =-.162016E-18  mag=     1.0000
```

There the difference is −672.9835 − (−668.3946) = −4.589 eV. The error bar is √(0.000² + 0.001²), which is rounded to 0.01 eV.

Against the pure elements, with E_F = 0, E_f = −4.589 − (−10.351) + (−3.410) = 2.35 ± 0.01 eV. It becomes 2.35 − (0.03) + (−0.66) = 1.66 eV when fixed by the rival phases.

##### Charge 0, another start

VASP printed this energy after each step of the relaxation, in eV, and then these last iterations.

```
   1 F= -.66959347E+03 E0= -.66959347E+03  d E =-.540855E-17  mag=     0.9995
   1 F= -.67168134E+03 E0= -.67168134E+03  d E =-.671681E+03  mag=     1.0001
   2 F= -.67248737E+03 E0= -.67248737E+03  d E =-.672487E+03  mag=     0.6480
   3 F= -.67260259E+03 E0= -.67260259E+03  d E =-.672603E+03  mag=     1.0024
   1 F= -.67281052E+03 E0= -.67281052E+03  d E =-.307655E-16  mag=     1.0000
   1 F= -.67284083E+03 E0= -.67284083E+03  d E =-.665540E-20  mag=     1.0000
   1 F= -.67286472E+03 E0= -.67286472E+03  d E =-.953315E-18  mag=     1.0000
   1 F= -.67287691E+03 E0= -.67287691E+03  d E =-.205770E-16  mag=     1.0000
   1 F= -.67288136E+03 E0= -.67288136E+03  d E =-.147564E-16  mag=     1.0000
   1 F= -.67288453E+03 E0= -.67288453E+03  d E =-.181354E-17  mag=     1.0000
   1 F= -.67288704E+03 E0= -.67288704E+03  d E =-.137207E-17  mag=     1.0000
   1 F= -.67288221E+03 E0= -.67288221E+03  d E =-.200969E-16  mag=     1.0000
   1 F= -.67288932E+03 E0= -.67288932E+03  d E =-.856242E-17  mag=     1.0000

       N       E                     dE             d eps       ncg     rms          rms(c)
...
DAV:   8    -0.672890893008E+03    0.26783E-02   -0.60675E-02  1212   0.850E-01    0.385E-01
DAV:   9    -0.672890057340E+03    0.83567E-03   -0.10907E-02   952   0.472E-01    0.338E-01
DAV:  10    -0.672889617632E+03    0.43971E-03   -0.39296E-03  1104   0.149E-01    0.270E-01
DAV:  11    -0.672889327945E+03    0.28969E-03   -0.78152E-04   636   0.119E-01    0.150E-01
DAV:  12    -0.672889278564E+03    0.49381E-04   -0.17929E-03   968   0.125E-01    0.663E-02
DAV:  13    -0.672889318607E+03   -0.40043E-04   -0.46171E-04   532   0.669E-02
   1 F= -.67288932E+03 E0= -.67288932E+03  d E =-.856242E-17  mag=     1.0000

  free  energy   TOTEN  =      -672.88931861 eV
  energy  without entropy=     -672.88931861  energy(sigma->0) =     -672.88931861
```

It has 1 electron more than the nominal charges would give. It started from PET-MAD's structure, with the bonds round one or two ions bent to hold the extra charge, slightly shaken. In 13 steps F fell by 3.30 eV, E0 ended at −672.8893 eV, and the largest force ended at 0.039 eV/Å. The cell's moment is 1.00 μB, against 0.00 without the defect. The relaxation and the second sampling of k took 177 min of wall time on 16 CPU cores.

Its atoms are H 1 to 31, N 32 to 47, Ni 48 to 64 and Br 65 to 80. These are the relaxed atoms nearest to the defect, and any others that moved far, with the moments that VASP found in their spheres.

| Atom | From the defect (Å) | Offset x, y, z (Å) | Moved (Å) | Moment (μB) |
|---|---|---|---|---|
| Ni48 (the defect's) | 0.00 | 0.00 0.00 0.00 | 0.92 | 0.85 |
| N33 | 1.82 | −1.27 0.14 −1.30 | 0.28 | −0.04 |
| H17 | 2.36 | −0.86 0.64 −2.10 | 0.31 | 0.00 |
| Br71 | 2.40 | 1.21 −1.83 0.95 | 0.29 | 0.03 |
| Br70 | 2.47 | 0.96 2.09 0.90 | 0.11 | 0.13 |
| H5 | 2.47 | −1.41 −0.24 2.02 | 0.12 | 0.00 |
| Ni50 | 2.55 | −1.20 −1.77 −1.39 | 0.43 | −1.56 |
| H22 | 2.76 | 2.69 0.54 −0.27 | 0.07 | 0.00 |
| N35 | 2.97 | −0.96 0.24 2.80 | 0.10 | 0.04 |
| Ni51 | 3.01 | 1.00 0.04 2.84 | 0.14 | 1.67 |
| H12 | 3.29 | 2.65 0.55 −1.87 | 0.04 | 0.00 |
| N44 | 3.30 | 3.11 0.09 −1.08 | 0.06 | −0.04 |
| Ni52 | 3.33 | −3.13 0.42 −1.06 | 0.14 | −1.67 |
| Ni61 | 3.61 | 2.91 −1.85 −1.07 | 0.05 | −1.67 |

These pairs are much closer than any of their kind in the perfect crystal: Ni–Ni at 2.55 Å.

VASP's levels round the last filled one were these, in eV.

```
 spin component 1
 k-point     1 :       0.2300   -0.2300    0.2500
  band No.  band energies     occupation
    192       1.9150      1.00000
    193       1.9676      1.00000
    194       2.0149      1.00000
    195       2.0708      1.00000
    196       2.1172      1.00000
    197       2.7012      1.00000
    198       4.1494      0.00000
    199       4.2809      0.00000
    200       4.3399      0.00000
    201       4.3771      0.00000
    202       4.4277      0.00000
    203       4.4915      0.00000
 spin component 2
 k-point     1 :       0.2300   -0.2300    0.2500
  band No.  band energies     occupation
    191       2.0008      1.00000
    192       2.0307      1.00000
    193       2.3935      1.00000
    194       2.5033      1.00000
    195       2.7202      1.00000
    196       3.1664      1.00000
    197       4.0957      0.00000
    198       4.1668      0.00000
    199       4.2445      0.00000
    200       4.3148      0.00000
    201       4.3548      0.00000
    202       4.3928      0.00000
```

The mean potential at the atoms differs from the perfect cell's so that −0.134 eV is added to each, and the perfect cell's highest filled level, 1.890 eV, is taken away. The shares are from VASP's projections on the atoms.

| Spin | Band | Level (eV) | Filling | Atoms spanned | Largest shares |
|---|---|---|---|---|---|
| up | 197 | 0.68 | 1.00 | 3.1 | Ni48 54%, Ni50 15%, N33 11% |
| up | 198 | 2.13 | 0.00 | 4.7 | Ni61 28%, Ni63 24%, Ni60 21% |
| down | 193 | 0.37 | 1.00 | 1.5 | Ni48 83%, N33 5%, Ni50 3% |
| down | 194 | 0.48 | 1.00 | 1.5 | Ni48 81%, N33 5%, Br71 3% |
| down | 195 | 0.70 | 1.00 | 1.8 | Ni48 74%, N33 6%, Ni52 5% |
| down | 196 | 1.14 | 1.00 | 1.4 | Ni48 84%, N33 5% |
| down | 197 | 2.07 | 0.00 | 5.4 | Ni51 27%, Ni64 25%, Ni49 16% |

E_defect − E_perfect = −672.8893 − (−668.4000) = −4.489 eV.

With the second sampling of k the same atoms gave this.

```
   1 F= -.67287821E+03 E0= -.67287821E+03  d E =-.449909E-17  mag=     1.0000
```

There the difference is −672.8782 − (−668.3946) = −4.484 eV. The error bar is √(0.006² + 0.002²), which is rounded to 0.01 eV.

Against the pure elements, with E_F = 0, E_f = −4.489 − (−10.351) + (−3.410) = 2.45 ± 0.01 eV. It becomes 2.45 − (0.03) + (−0.66) = 1.76 eV when fixed by the rival phases. The first start shown for this charge has a formation energy lower by 0.100 eV, and that one counts.

##### Charge −1

VASP printed this energy after each step of the relaxation, in eV, and then these last iterations.

```
   1 F= -.65188561E+03 E0= -.65188264E+03  d E =-.594575E-02  mag=     0.2763
   1 F= -.66444218E+03 E0= -.66443798E+03  d E =-.664442E+03  mag=     0.4364
   2 F= -.66654811E+03 E0= -.66654431E+03  d E =-.666548E+03  mag=     0.3767
   3 F= -.66791299E+03 E0= -.66790928E+03  d E =-.667913E+03  mag=     0.3596
   4 F= -.66833603E+03 E0= -.66833194E+03  d E =-.668336E+03  mag=     0.4155
   5 F= -.66853534E+03 E0= -.66853143E+03  d E =-.668535E+03  mag=     0.3908
   6 F= -.66860890E+03 E0= -.66860510E+03  d E =-.668609E+03  mag=     0.3723
   7 F= -.66864815E+03 E0= -.66864434E+03  d E =-.668648E+03  mag=     0.3759
   8 F= -.66866902E+03 E0= -.66866529E+03  d E =-.668669E+03  mag=     0.3697
   9 F= -.66867850E+03 E0= -.66867485E+03  d E =-.668679E+03  mag=     0.3417
  10 F= -.66868525E+03 E0= -.66868164E+03  d E =-.668685E+03  mag=     0.3403
  11 F= -.66869134E+03 E0= -.66868790E+03  d E =-.668691E+03  mag=     0.3162
  12 F= -.66869821E+03 E0= -.66869552E+03  d E =-.668698E+03  mag=     0.2405
  13 F= -.66874284E+03 E0= -.66874284E+03  d E =-.668743E+03  mag=    -0.0019
  14 F= -.66879031E+03 E0= -.66879031E+03  d E =-.668790E+03  mag=    -0.0003
  15 F= -.66854157E+03 E0= -.66854157E+03  d E =-.668542E+03  mag=     0.0001
  16 F= -.66886639E+03 E0= -.66886639E+03  d E =-.668866E+03  mag=     0.1140
  17 F= -.66894947E+03 E0= -.66894947E+03  d E =-.668949E+03  mag=    -0.0042
  18 F= -.66900414E+03 E0= -.66900414E+03  d E =-.669004E+03  mag=    -0.0000
  19 F= -.66904869E+03 E0= -.66904869E+03  d E =-.669049E+03  mag=    -0.0005
  20 F= -.66907278E+03 E0= -.66907278E+03  d E =-.669073E+03  mag=     0.0006
  21 F= -.66909114E+03 E0= -.66909114E+03  d E =-.669091E+03  mag=    -0.0002
  22 F= -.66910529E+03 E0= -.66910529E+03  d E =-.669105E+03  mag=     0.0002
  23 F= -.66911430E+03 E0= -.66911430E+03  d E =-.669114E+03  mag=    -0.0001
  24 F= -.66912214E+03 E0= -.66912214E+03  d E =-.669122E+03  mag=     0.0001
  25 F= -.66912836E+03 E0= -.66912836E+03  d E =-.669128E+03  mag=    -0.0002
  26 F= -.66913181E+03 E0= -.66913181E+03  d E =-.669132E+03  mag=    -0.0002
   1 F= -.66913419E+03 E0= -.66913419E+03  d E =-.571702E-17  mag=    -0.0000

       N       E                     dE             d eps       ncg     rms          rms(c)
...
DAV:   3    -0.669155802241E+03    0.52433E-01   -0.67915E-02   956   0.885E-01    0.109E+00
DAV:   4    -0.669129738177E+03    0.26064E-01   -0.14603E-01   992   0.121E+00    0.435E-01
DAV:   5    -0.669134531373E+03   -0.47932E-02   -0.51978E-02  1120   0.839E-01    0.426E-01
DAV:   6    -0.669134450514E+03    0.80859E-04   -0.19312E-03   936   0.239E-01    0.308E-01
DAV:   7    -0.669134108913E+03    0.34160E-03   -0.33559E-03  1176   0.255E-01    0.156E-01
DAV:   8    -0.669134186720E+03   -0.77807E-04   -0.12119E-03   896   0.124E-01
   1 F= -.66913419E+03 E0= -.66913419E+03  d E =-.571702E-17  mag=    -0.0000

  free  energy   TOTEN  =      -669.13418672 eV
  energy  without entropy=     -669.13418672  energy(sigma->0) =     -669.13418672
```

It has 2 electrons more than the nominal charges would give. It started from the perfect crystal's positions, with the bonds round one or two ions bent to hold the extra charge, slightly shaken. In 28 steps F fell by 17.25 eV, E0 ended at −669.1342 eV, and the largest force ended at 0.075 eV/Å. The cell's moment is 0.00 μB, against 0.00 without the defect. The relaxation and the second sampling of k took 81 min of wall time on 16 CPU cores.

Its atoms are H 1 to 31, N 32 to 47, Ni 48 to 64 and Br 65 to 80. These are the relaxed atoms nearest to the defect, and any others that moved far, with the moments that VASP found in their spheres.

| Atom | From the defect (Å) | Offset x, y, z (Å) | Moved (Å) | Moment (μB) |
|---|---|---|---|---|
| Ni48 (the defect's) | 0.00 | 0.00 0.00 0.00 | 1.05 | 1.15 |
| N33 | 1.90 | −0.93 −0.89 −1.39 | 0.20 | −0.02 |
| Br70 | 2.29 | 1.60 1.63 0.21 | 0.64 | 0.10 |
| H17 | 2.33 | −0.50 −0.47 −2.22 | 0.17 | 0.01 |
| Ni51 | 2.45 | 1.03 −1.02 1.97 | 0.25 | 1.28 |
| Ni49 | 2.45 | −1.07 1.06 1.94 | 0.28 | 1.30 |
| N35 | 2.49 | −0.89 −0.86 2.16 | 0.16 | 0.01 |
| H5 | 2.62 | −1.48 −1.46 1.59 | 0.43 | 0.00 |
| H22 | 2.97 | 2.83 −0.54 −0.69 | 0.12 | 0.00 |
| H31 | 3.00 | −0.58 2.85 −0.70 | 0.12 | 0.00 |
| Br71 | 3.25 | 1.19 −3.01 0.30 | 0.15 | −0.01 |
| Ni50 | 3.29 | −0.75 −2.81 −1.53 | 0.07 | −1.66 |
| Br69 | 3.30 | −3.06 1.22 0.29 | 0.16 | −0.01 |
| Ni52 | 3.31 | −2.85 −0.70 −1.54 | 0.07 | −1.66 |

These pairs are much closer than any of their kind in the perfect crystal: Ni–Ni at 2.45 Å and Ni–Ni at 2.45 Å.

VASP's levels round the last filled one were these, in eV.

```
 spin component 1
 k-point     1 :       0.2300   -0.2300    0.2500
  band No.  band energies     occupation
    192       1.8287      1.00000
    193       1.9753      1.00000
    194       2.0601      1.00000
    195       2.3395      1.00000
    196       2.4978      1.00000
    197       2.5446      1.00000
    198       4.0658      0.00000
    199       4.2329      0.00000
    200       4.2643      0.00000
    201       4.3017      0.00000
    202       4.3550      0.00000
    203       4.4361      0.00000
 spin component 2
 k-point     1 :       0.2300   -0.2300    0.2500
  band No.  band energies     occupation
    192       2.0307      1.00000
    193       2.0487      1.00000
    194       2.2843      1.00000
    195       2.7281      1.00000
    196       2.9818      1.00000
    197       3.0316      1.00000
    198       4.1144      0.00000
    199       4.3168      0.00000
    200       4.3319      0.00000
    201       4.3813      0.00000
    202       4.4327      0.00000
    203       4.5944      0.00000
```

The mean potential at the atoms differs from the perfect cell's so that −0.158 eV is added to each, and the perfect cell's highest filled level, 1.890 eV, is taken away. The shares are from VASP's projections on the atoms.

| Spin | Band | Level (eV) | Filling | Atoms spanned | Largest shares |
|---|---|---|---|---|---|
| up | 195 | 0.29 | 1.00 | 9.2 | Ni49 23%, Ni51 19%, N40 8% |
| up | 196 | 0.45 | 1.00 | 4.2 | Ni48 44%, N33 17%, Ni52 6% |
| up | 197 | 0.50 | 1.00 | 7 | Ni51 27%, Ni49 20%, N35 14% |
| up | 198 | 2.02 | 0.00 | 4.6 | Ni61 27%, Ni63 26%, Ni58 20% |
| down | 194 | 0.24 | 1.00 | 7 | Ni48 31%, N33 12%, Ni51 11% |
| down | 195 | 0.68 | 1.00 | 3.1 | Ni48 55%, N33 12%, Ni51 6% |
| down | 196 | 0.93 | 1.00 | 3 | Ni49 45%, Ni48 36%, N33 4% |
| down | 197 | 0.98 | 1.00 | 3 | Ni51 46%, Ni48 35%, N33 4% |
| down | 198 | 2.07 | 0.00 | 4.5 | Ni59 26%, Ni57 25%, Ni54 22% |

VASP's potentials at the atoms were these, in eV.

```
       1 -37.9279       2 -37.9604       3 -37.8700       4 -37.9629       5 -37.7489
       6 -37.8748       7 -37.9669       8 -37.8577       9 -37.7780      10 -37.9578
      11 -37.9046      12 -37.9644      13 -37.9653      14 -37.9663      15 -37.8813
      16 -37.9685      17 -37.2752      18 -37.7342      19 -37.8694      20 -37.7437
      21 -37.9603      22 -38.0066      23 -37.7263      24 -37.9582      25 -37.9470
      26 -37.8303      27 -37.9623      28 -37.8436      29 -37.8909      30 -37.7154
      31 -37.9869      32 -68.1970      33 -67.1985      34 -68.1949      35 -68.0861
      36 -68.0873      37 -67.9961      38 -68.0781      39 -68.0178      40 -67.9108
      41 -68.1866      42 -67.9225      43 -68.1701      44 -68.2420      45 -68.1898
      46 -68.2290      47 -68.2083      48 -92.6358      49 -92.8714      50 -94.4314
      51 -92.8025      52 -94.4257      53 -94.5478      54 -94.5987      55 -94.5566
      56 -94.5904      57 -94.6414      58 -94.6657      59 -94.6478      60 -94.6686
      61 -94.6849      62 -94.4265      63 -94.6866      64 -94.4398      65 -67.7214
      66 -67.6907      67 -67.7292      68 -67.6228      69 -67.9074      70 -67.7942
      71 -67.8826      72 -67.3618      73 -67.8728      74 -67.5266      75 -67.8675
      76 -67.6727      77 -67.8303      78 -67.6740      79 -67.8088      80 -67.6714
```

The point-charge model gives +0.285 eV for the images. Beyond 5.53 Å the 21 far atoms' potentials differ from the model's by −0.137 V, with a scatter of 0.058 V. So E_corr = 0.285 − (−1)(−0.137) = +0.148 eV.

E_defect − E_perfect = −669.1342 − (−668.4000) = −0.734 eV.

With the second sampling of k the same atoms gave this.

```
   1 F= -.66912932E+03 E0= -.66912932E+03  d E =-.212246E-13  mag=     0.0000
```

There the difference is −669.1293 − (−668.3946) = −0.735 eV. The error bar is √(0.001² + 0.058² + 0.003²), which is rounded to 0.06 eV.

Against the pure elements, with E_F = 0, E_f = −0.734 + (0.148) − (−10.351) + (−3.410) + (−1)(2.018) = 4.34 ± 0.06 eV. It becomes 4.34 − (0.03) + (−0.66) = 3.65 eV when fixed by the rival phases.

##### Its transition levels

Its lowest states cross where E_F = (2.35 − (1.25))/1 = 1.11 eV, from +1 to 0 and E_F = (4.34 − (2.35))/1 = 1.99 eV, from 0 to −1.

#### The H vacancy, on site H1

##### Charge +1

VASP printed this energy after each step of the relaxation, in eV, and then these last iterations.

```
   1 F= -.66353229E+03 E0= -.66352430E+03  d E =-.159795E-01  mag=    -0.8244
   1 F= -.66444699E+03 E0= -.66443975E+03  d E =-.664447E+03  mag=    -1.2566
   2 F= -.66459889E+03 E0= -.66459554E+03  d E =-.664599E+03  mag=    -1.9360
   3 F= -.66441123E+03 E0= -.66440776E+03  d E =-.664411E+03  mag=    -2.0007
   4 F= -.66469104E+03 E0= -.66468721E+03  d E =-.664691E+03  mag=    -1.9969
   5 F= -.66470582E+03 E0= -.66470137E+03  d E =-.664706E+03  mag=    -1.9996
   6 F= -.66472097E+03 E0= -.66471653E+03  d E =-.664721E+03  mag=    -2.0004
   7 F= -.66472336E+03 E0= -.66471880E+03  d E =-.664723E+03  mag=    -1.9992
   8 F= -.66473920E+03 E0= -.66473472E+03  d E =-.664739E+03  mag=    -1.9985
   9 F= -.66474389E+03 E0= -.66473916E+03  d E =-.664744E+03  mag=    -1.9993
  10 F= -.66474917E+03 E0= -.66474428E+03  d E =-.664749E+03  mag=    -2.0003
  11 F= -.66475216E+03 E0= -.66474742E+03  d E =-.664752E+03  mag=    -1.9996
  12 F= -.66475336E+03 E0= -.66474872E+03  d E =-.664753E+03  mag=    -1.9985
  13 F= -.66475402E+03 E0= -.66474937E+03  d E =-.664754E+03  mag=    -1.9993
  14 F= -.66475447E+03 E0= -.66474986E+03  d E =-.664754E+03  mag=    -1.9997
  15 F= -.66475493E+03 E0= -.66475035E+03  d E =-.664755E+03  mag=    -2.0000
  16 F= -.66475501E+03 E0= -.66475042E+03  d E =-.664755E+03  mag=    -2.0002
  17 F= -.66475521E+03 E0= -.66475062E+03  d E =-.664755E+03  mag=    -1.9995
   1 F= -.66475515E+03 E0= -.66475051E+03  d E =-.927388E-02  mag=    -2.0000

       N       E                     dE             d eps       ncg     rms          rms(c)
...
DAV:   2    -0.664761854387E+03    0.48231E-02   -0.59552E-02  1152   0.156E+00    0.935E-01
DAV:   3    -0.664759213793E+03    0.26406E-02   -0.87321E-03  1160   0.755E-01    0.528E-01
DAV:   4    -0.664755784384E+03    0.34294E-02   -0.96773E-03   996   0.328E-01    0.336E-01
DAV:   5    -0.664755130313E+03    0.65407E-03   -0.82763E-03  1116   0.370E-01    0.291E-01
DAV:   6    -0.664755145941E+03   -0.15629E-04   -0.23861E-03  1008   0.295E-01    0.168E-01
DAV:   7    -0.664755146233E+03   -0.29226E-06   -0.89510E-04   740   0.181E-01
   1 F= -.66475515E+03 E0= -.66475051E+03  d E =-.927388E-02  mag=    -2.0000

  free  energy   TOTEN  =      -664.75514623 eV
  energy  without entropy=     -664.74587235  energy(sigma->0) =     -664.75050929
```

It started from the perfect crystal's positions, with the bonds round one or two ions bent to hold the extra charge, slightly shaken. In 19 steps F fell by 1.22 eV, E0 ended at −664.7505 eV, and the largest force ended at 0.042 eV/Å. The cell's moment is −2.00 μB, against 0.00 without the defect. The relaxation and the second sampling of k took 29 min of wall time on 16 CPU cores.

Its atoms are H 1 to 31, N 32 to 47, Ni 48 to 63 and Br 64 to 79. These are the relaxed atoms nearest to the defect, and any others that moved far, with the moments that VASP found in their spheres.

| Atom | From the defect (Å) | Offset x, y, z (Å) | Moved (Å) | Moment (μB) |
|---|---|---|---|---|
| H17 | 0.87 | 0.22 0.21 −0.82 | 0.85 | 0.01 |
| N33 | 1.09 | −0.51 −0.51 −0.82 | 0.08 | −0.63 |
| H5 | 2.25 | −0.67 −0.67 2.04 | 0.13 | 0.00 |
| Ni51 | 2.53 | −2.38 −0.23 −0.82 | 0.02 | −1.69 |
| Ni49 | 2.53 | −0.22 −2.39 −0.81 | 0.02 | −1.69 |
| Br69 | 2.60 | 1.65 1.65 1.16 | 0.02 | 0.15 |
| N35 | 2.92 | −0.28 −0.28 2.89 | 0.05 | 0.01 |
| Br68 | 3.10 | −2.38 1.66 1.09 | 0.02 | −0.03 |
| Br70 | 3.10 | 1.66 −2.38 1.09 | 0.02 | −0.03 |
| H31 | 3.33 | 0.00 3.33 −0.02 | 0.01 | 0.00 |
| H22 | 3.34 | 3.34 0.00 −0.02 | 0.01 | 0.00 |
| Ni50 | 3.40 | 1.66 −0.48 2.93 | 0.02 | 1.61 |
| Ni48 | 3.40 | −0.48 1.66 2.93 | 0.02 | 1.61 |
| Br67 | 3.52 | −2.39 −2.40 0.96 | 0.01 | −0.17 |

VASP's levels round the last filled one were these, in eV.

```
 spin component 1
 k-point     1 :       0.2300   -0.2300    0.2500
  band No.  band energies     occupation
    185       1.1796      1.00000
    186       1.5444      1.00000
    187       1.6718      1.00000
    188       1.7689      1.00000
    189       1.7947      1.00000
    190       1.8780      0.73446
    191       1.8958      0.26554
    192       3.8151      0.00000
    193       3.9252      0.00000
    194       4.0483      0.00000
    195       4.1692      0.00000
    196       4.1999      0.00000
 spin component 2
 k-point     1 :       0.2300   -0.2300    0.2500
  band No.  band energies     occupation
    187       1.4711      1.00000
    188       1.6043      1.00000
    189       1.7251      1.00000
    190       1.7694      1.00000
    191       1.7867      1.00000
    192       1.7998      1.00000
    193       3.8756      0.00000
    194       3.9318      0.00000
    195       4.0564      0.00000
    196       4.1276      0.00000
    197       4.1596      0.00000
    198       4.1634      0.00000
```

The mean potential at the atoms differs from the perfect cell's so that +0.066 eV is added to each, and the perfect cell's highest filled level, 1.890 eV, is taken away. The shares are from VASP's projections on the atoms.

| Spin | Band | Level (eV) | Filling | Atoms spanned | Largest shares |
|---|---|---|---|---|---|
| up | 190 | 0.05 | 0.73 | 22 | Ni58 8%, Ni56 7%, N43 7% |
| up | 191 | 0.07 | 0.27 | 29.6 | Ni50 5%, N42 5%, N32 5% |
| up | 192 | 1.99 | 0.00 | 3.8 | N33 43%, Ni49 19%, Ni51 18% |
| down | 192 | −0.02 | 1.00 | 19.2 | Ni57 11%, Ni59 9%, N46 8% |
| down | 193 | 2.05 | 0.00 | 8.3 | Ni48 17%, Ni50 15%, Ni61 14% |

The orbital that holds the hole, or part of it, spans 22 atoms and lies near the valence band's edge, so the hole has gone to the band. From this start the defect doesn't localise that carrier, so this isn't counted as a charge state of its own. The carrier is taken as free, which leaves out any weaker binding.

##### Charge 0

VASP printed this energy after each step of the relaxation, in eV, and then these last iterations.

```
   1 F= -.65830067E+03 E0= -.65830067E+03  d E =-.126053E-22  mag=     1.0000
   1 F= -.66049108E+03 E0= -.66049108E+03  d E =-.660491E+03  mag=     0.9998
   2 F= -.66173629E+03 E0= -.66173629E+03  d E =-.661736E+03  mag=     1.0001
   3 F= -.66204087E+03 E0= -.66204087E+03  d E =-.662041E+03  mag=     1.0000
   4 F= -.66219739E+03 E0= -.66219739E+03  d E =-.662197E+03  mag=     1.0000
   5 F= -.66224277E+03 E0= -.66224277E+03  d E =-.662243E+03  mag=     1.0000
   6 F= -.66228520E+03 E0= -.66228520E+03  d E =-.662285E+03  mag=     1.0000
   7 F= -.66230053E+03 E0= -.66230053E+03  d E =-.662301E+03  mag=     1.0000
   8 F= -.66230935E+03 E0= -.66230935E+03  d E =-.662309E+03  mag=     1.0000
   9 F= -.66231331E+03 E0= -.66231331E+03  d E =-.662313E+03  mag=     0.9998
  10 F= -.66231634E+03 E0= -.66231634E+03  d E =-.662316E+03  mag=     1.0001
  11 F= -.66231815E+03 E0= -.66231815E+03  d E =-.662318E+03  mag=     1.0000
  12 F= -.66231917E+03 E0= -.66231917E+03  d E =-.662319E+03  mag=     0.9999
  13 F= -.66231971E+03 E0= -.66231971E+03  d E =-.662320E+03  mag=     1.0000
  14 F= -.66231999E+03 E0= -.66231999E+03  d E =-.662320E+03  mag=     0.9998
  15 F= -.66232030E+03 E0= -.66232030E+03  d E =-.662320E+03  mag=     1.0000
  16 F= -.66232040E+03 E0= -.66232040E+03  d E =-.662320E+03  mag=     1.0001
   1 F= -.66232052E+03 E0= -.66232052E+03  d E =-.264745E-11  mag=     1.0000

       N       E                     dE             d eps       ncg     rms          rms(c)
DAV:   1    -0.662331097108E+03   -0.66233E+03   -0.61236E-01   824   0.205E+00    0.104E+00
DAV:   2    -0.662327968282E+03    0.31288E-02   -0.36240E-02   956   0.803E-01    0.581E-01
DAV:   3    -0.662322551226E+03    0.54171E-02   -0.72646E-03   852   0.265E-01    0.337E-01
DAV:   4    -0.662320088299E+03    0.24629E-02   -0.15320E-02   856   0.315E-01    0.115E-01
DAV:   5    -0.662320538434E+03   -0.45013E-03   -0.45270E-03   892   0.192E-01    0.142E-01
DAV:   6    -0.662320524969E+03    0.13465E-04   -0.16014E-04   432   0.945E-02
   1 F= -.66232052E+03 E0= -.66232052E+03  d E =-.264745E-11  mag=     1.0000

  free  energy   TOTEN  =      -662.32052497 eV
  energy  without entropy=     -662.32052497  energy(sigma->0) =     -662.32052497
```

It has 1 hole more than the nominal charges would give. It started from PET-MAD's structure, with the bonds round one or two ions bent to hold the extra charge, slightly shaken. In 18 steps F fell by 4.02 eV, E0 ended at −662.3205 eV, and the largest force ended at 0.024 eV/Å. The cell's moment is 1.00 μB, against 0.00 without the defect. The relaxation and the second sampling of k took 37 min of wall time on 16 CPU cores.

Its atoms are H 1 to 31, N 32 to 47, Ni 48 to 63 and Br 64 to 79. These are the relaxed atoms nearest to the defect, and any others that moved far, with the moments that VASP found in their spheres.

| Atom | From the defect (Å) | Offset x, y, z (Å) | Moved (Å) | Moment (μB) |
|---|---|---|---|---|
| H17 | 1.02 | 0.14 0.24 −0.98 | 0.82 | 0.01 |
| N33 | 1.20 | −0.56 −0.51 −0.94 | 0.11 | −0.59 |
| H5 | 2.15 | −0.68 −0.69 1.92 | 0.13 | 0.00 |
| Br69 | 2.55 | 1.65 1.64 1.04 | 0.01 | 0.15 |
| Ni51 | 2.57 | −2.39 −0.23 −0.90 | 0.04 | −0.04 |
| Ni49 | 2.57 | −0.27 −2.39 −0.93 | 0.03 | −1.68 |
| N35 | 2.81 | −0.28 −0.30 2.78 | 0.05 | 0.04 |
| Br68 | 3.05 | −2.39 1.64 0.93 | 0.02 | 0.08 |
| Br70 | 3.06 | 1.65 −2.40 0.93 | 0.02 | −0.01 |
| Ni48 | 3.29 | −0.48 1.64 2.82 | 0.01 | 1.68 |
| Ni50 | 3.30 | 1.66 −0.50 2.81 | 0.01 | 1.68 |
| H31 | 3.32 | −0.01 3.31 −0.13 | 0.00 | 0.00 |
| H22 | 3.33 | 3.33 −0.02 −0.13 | 0.01 | 0.00 |
| Br67 | 3.51 | −2.40 −2.41 0.84 | 0.01 | −0.17 |

VASP's levels round the last filled one were these, in eV.

```
 spin component 1
 k-point     1 :       0.2300   -0.2300    0.2500
  band No.  band energies     occupation
    187       1.5678      1.00000
    188       1.6495      1.00000
    189       1.7748      1.00000
    190       1.8082      1.00000
    191       1.8529      1.00000
    192       1.8797      1.00000
    193       3.7403      0.00000
    194       3.8099      0.00000
    195       4.0048      0.00000
    196       4.0622      0.00000
    197       4.1453      0.00000
    198       4.2384      0.00000
 spin component 2
 k-point     1 :       0.2300   -0.2300    0.2500
  band No.  band energies     occupation
    186       1.4523      1.00000
    187       1.5802      1.00000
    188       1.6989      1.00000
    189       1.7643      1.00000
    190       1.8277      1.00000
    191       1.8531      1.00000
    192       3.7198      0.00000
    193       3.9954      0.00000
    194       4.0479      0.00000
    195       4.1484      0.00000
    196       4.2369      0.00000
    197       4.2538      0.00000
```

The mean potential at the atoms differs from the perfect cell's so that +0.030 eV is added to each, and the perfect cell's highest filled level, 1.890 eV, is taken away. The shares are from VASP's projections on the atoms.

| Spin | Band | Level (eV) | Filling | Atoms spanned | Largest shares |
|---|---|---|---|---|---|
| up | 192 | 0.02 | 1.00 | 20.1 | Ni48 12%, N40 10%, Br68 6% |
| up | 193 | 1.88 | 0.00 | 3.9 | N33 41%, Ni51 24%, Ni49 15% |
| up | 194 | 1.95 | 0.00 | 2.7 | Ni51 58%, Ni49 15%, N33 6% |
| down | 191 | −0.01 | 1.00 | 21.5 | Ni59 9%, N44 9%, Ni60 8% |
| down | 192 | 1.86 | 0.00 | 2 | Ni51 71%, Br68 5%, Ni53 4% |

E_defect − E_perfect = −662.3205 − (−668.4000) = 6.079 eV.

With the second sampling of k the same atoms gave this.

```
   1 F= -.66227285E+03 E0= -.66227285E+03  d E =-.292160E-16  mag=     0.9999
```

There the difference is −662.2728 − (−668.3946) = 6.122 eV. The error bar is √(0.042² + 0.000²), which is rounded to 0.04 eV.

Against the pure elements, with E_F = 0, E_f = 6.079 + (−3.410) = 2.67 ± 0.04 eV. It becomes 2.67 + (−0.66) = 2.01 eV when fixed by the rival phases.

##### Charge −1

VASP printed this energy after each step of the relaxation, in eV, and then these last iterations.

```
   1 F= -.65862795E+03 E0= -.65862750E+03  d E =-.915801E-03  mag=     0.0000
   1 F= -.65899754E+03 E0= -.65899754E+03  d E =-.658998E+03  mag=     0.0000
   2 F= -.65909204E+03 E0= -.65909204E+03  d E =-.659092E+03  mag=     0.0000
   3 F= -.65912117E+03 E0= -.65912117E+03  d E =-.659121E+03  mag=     0.0000
   4 F= -.65915931E+03 E0= -.65915931E+03  d E =-.659159E+03  mag=     0.0000
   5 F= -.65919821E+03 E0= -.65919821E+03  d E =-.659198E+03  mag=     0.0000
   6 F= -.65921988E+03 E0= -.65921988E+03  d E =-.659220E+03  mag=     0.0000
   7 F= -.65924479E+03 E0= -.65924479E+03  d E =-.659245E+03  mag=     0.0000
   8 F= -.65926854E+03 E0= -.65926854E+03  d E =-.659269E+03  mag=     0.0000
   9 F= -.65928384E+03 E0= -.65928384E+03  d E =-.659284E+03  mag=     0.0000
  10 F= -.65930323E+03 E0= -.65930323E+03  d E =-.659303E+03  mag=     0.0000
  11 F= -.65931572E+03 E0= -.65931572E+03  d E =-.659316E+03  mag=     0.0000
  12 F= -.65932644E+03 E0= -.65932644E+03  d E =-.659326E+03  mag=     0.0000
  13 F= -.65933467E+03 E0= -.65933467E+03  d E =-.659335E+03  mag=     0.0000
  14 F= -.65934359E+03 E0= -.65934359E+03  d E =-.659344E+03  mag=     0.0000
  15 F= -.65935010E+03 E0= -.65935010E+03  d E =-.659350E+03  mag=     0.0000
  16 F= -.65935591E+03 E0= -.65935591E+03  d E =-.659356E+03  mag=     0.0000
  17 F= -.65936270E+03 E0= -.65936270E+03  d E =-.659363E+03  mag=     0.0000
  18 F= -.65936979E+03 E0= -.65936979E+03  d E =-.659370E+03  mag=    -0.0000
  19 F= -.65937850E+03 E0= -.65937850E+03  d E =-.659378E+03  mag=    -0.0000
  20 F= -.65938518E+03 E0= -.65938518E+03  d E =-.659385E+03  mag=    -0.0000
  21 F= -.65938839E+03 E0= -.65938839E+03  d E =-.659388E+03  mag=    -0.0000
   1 F= -.65939010E+03 E0= -.65939010E+03  d E =-.289156E-17  mag=    -0.0000

       N       E                     dE             d eps       ncg     rms          rms(c)
...
DAV:   4    -0.659382364540E+03    0.39599E-01   -0.24784E-01   888   0.135E+00    0.561E-01
DAV:   5    -0.659390832617E+03   -0.84681E-02   -0.84452E-02  1012   0.985E-01    0.651E-01
DAV:   6    -0.659390776642E+03    0.55976E-04   -0.51828E-03   992   0.506E-01    0.425E-01
DAV:   7    -0.659389919792E+03    0.85685E-03   -0.39720E-03  1232   0.302E-01    0.308E-01
DAV:   8    -0.659390090212E+03   -0.17042E-03   -0.29678E-03   976   0.172E-01    0.159E-01
DAV:   9    -0.659390097023E+03   -0.68113E-05   -0.43814E-04   584   0.815E-02
   1 F= -.65939010E+03 E0= -.65939010E+03  d E =-.289156E-17  mag=    -0.0000

  free  energy   TOTEN  =      -659.39009702 eV
  energy  without entropy=     -659.39009702  energy(sigma->0) =     -659.39009702
```

At this charge every ion could keep its nominal one. It started from the perfect crystal's positions, slightly shaken. In 23 steps F fell by 0.76 eV, E0 ended at −659.3901 eV, and the largest force ended at 0.083 eV/Å. The cell's moment is 0.00 μB, against 0.00 without the defect. The relaxation and the second sampling of k took 40 min of wall time on 16 CPU cores.

Its atoms are H 1 to 31, N 32 to 47, Ni 48 to 63 and Br 64 to 79. These are the relaxed atoms nearest to the defect, and any others that moved far, with the moments that VASP found in their spheres.

| Atom | From the defect (Å) | Offset x, y, z (Å) | Moved (Å) | Moment (μB) |
|---|---|---|---|---|
| N33 | 1.13 | −0.51 −0.52 −0.87 | 0.10 | −0.23 |
| H17 | 1.30 | 0.17 0.12 −1.29 | 0.40 | 0.00 |
| H5 | 2.08 | −0.60 −0.58 1.91 | 0.31 | 0.00 |
| Ni51 | 2.38 | −2.28 −0.13 −0.68 | 0.22 | −1.57 |
| Ni49 | 2.44 | −0.19 −2.33 −0.70 | 0.15 | −1.65 |
| Br69 | 2.63 | 1.67 1.66 1.17 | 0.01 | 0.16 |
| N35 | 2.85 | −0.27 −0.26 2.83 | 0.12 | 0.04 |
| Br70 | 3.15 | 1.70 −2.41 1.09 | 0.05 | 0.00 |
| Br68 | 3.21 | −2.43 1.75 1.15 | 0.13 | 0.02 |
| H22 | 3.32 | 3.32 0.00 −0.01 | 0.01 | 0.00 |
| H31 | 3.33 | 0.00 3.33 0.02 | 0.03 | 0.00 |
| Ni50 | 3.40 | 1.66 −0.47 2.93 | 0.02 | 1.67 |
| Ni48 | 3.41 | −0.48 1.68 2.93 | 0.03 | 1.67 |
| Br67 | 3.56 | −2.41 −2.43 0.97 | 0.03 | −0.15 |
| H19 | 3.59 | −0.63 −0.62 −3.48 | 0.34 | 0.00 |
| Br73 | 4.59 | −2.59 −2.65 −2.72 | 0.34 | −0.11 |
| H21 | 5.21 | −0.83 −0.84 −5.07 | 0.34 | 0.00 |

VASP's levels round the last filled one were these, in eV.

```
 spin component 1
 k-point     1 :       0.2300   -0.2300    0.2500
  band No.  band energies     occupation
    187       1.7012      1.00000
    188       1.7158      1.00000
    189       1.7814      1.00000
    190       1.8454      1.00000
    191       1.9764      1.00000
    192       2.9951      1.00000
    193       3.9020      0.00000
    194       4.1171      0.00000
    195       4.1217      0.00000
    196       4.1658      0.00000
    197       4.2425      0.00000
    198       4.4137      0.00000
 spin component 2
 k-point     1 :       0.2300   -0.2300    0.2500
  band No.  band energies     occupation
    187       1.6170      1.00000
    188       1.7440      1.00000
    189       1.8239      1.00000
    190       1.9431      1.00000
    191       2.4692      1.00000
    192       2.7361      1.00000
    193       3.9260      0.00000
    194       3.9807      0.00000
    195       4.0860      0.00000
    196       4.1675      0.00000
    197       4.1904      0.00000
    198       4.2054      0.00000
```

The mean potential at the atoms differs from the perfect cell's so that +0.009 eV is added to each, and the perfect cell's highest filled level, 1.890 eV, is taken away. The shares are from VASP's projections on the atoms.

| Spin | Band | Level (eV) | Filling | Atoms spanned | Largest shares |
|---|---|---|---|---|---|
| up | 192 | 1.11 | 1.00 | 4 | Ni51 35%, N33 30%, Ni49 18% |
| up | 193 | 2.02 | 0.00 | 4.5 | Ni60 27%, Ni57 24%, Ni62 23% |
| down | 191 | 0.59 | 1.00 | 5.3 | Ni51 29%, N33 26%, Ni49 18% |
| down | 192 | 0.85 | 1.00 | 2.5 | N33 61%, Ni51 14%, Ni49 11% |
| down | 193 | 2.04 | 0.00 | 8 | Ni61 18%, Ni63 16%, Ni50 14% |

VASP's potentials at the atoms were these, in eV.

```
       1 -38.0941       2 -38.0806       3 -37.9718       4 -38.0866       5 -37.8151
       6 -37.9251       7 -38.1135       8 -38.1054       9 -38.0821      10 -38.1405
      11 -37.9731      12 -38.1462      13 -38.1624      14 -38.1132      15 -37.9347
      16 -38.0880      17 -36.8474      18 -38.1046      19 -37.7001      20 -38.0963
      21 -37.9558      22 -38.1323      23 -38.0375      24 -37.8303      25 -38.0348
      26 -37.9522      27 -38.1742      28 -37.9230      29 -37.9557      30 -38.0175
      31 -38.1330      32 -68.3370      33 -66.7581      34 -68.3448      35 -68.2334
      36 -68.1074      37 -68.3366      38 -68.1289      39 -68.1729      40 -68.3168
      41 -68.3403      42 -68.3417      43 -68.2021      44 -68.3920      45 -68.2026
      46 -68.3895      47 -68.4103      48 -94.7903      49 -94.1780      50 -94.8076
      51 -93.6784      52 -94.6280      53 -94.7599      54 -94.6316      55 -94.7870
      56 -94.7909      57 -94.8489      58 -94.7981      59 -94.8333      60 -94.8526
      61 -94.8035      62 -94.8381      63 -94.8029      64 -68.0390      65 -67.8809
      66 -68.0420      67 -67.5974      68 -68.0352      69 -67.7409      70 -68.1073
      71 -67.8248      72 -67.9977      73 -67.1386      74 -67.9663      75 -67.8585
      76 -68.0244      77 -67.8111      78 -68.0245      79 -67.8096
```

The point-charge model gives +0.285 eV for the images. Beyond 5.53 Å the 25 far atoms' potentials differ from the model's by +0.018 V, with a scatter of 0.074 V. So E_corr = 0.285 − (−1)(0.018) = +0.303 eV.

E_defect − E_perfect = −659.3901 − (−668.4000) = 9.010 eV.

With the second sampling of k the same atoms gave this.

```
   1 F= -.65938520E+03 E0= -.65938520E+03  d E =-.821754E-12  mag=    -0.0000
```

There the difference is −659.3852 − (−668.3946) = 9.009 eV. The error bar is √(0.000² + 0.074² + 0.012²), which is rounded to 0.08 eV.

Against the pure elements, with E_F = 0, E_f = 9.010 + (0.303) + (−3.410) + (−1)(2.018) = 3.88 ± 0.08 eV. It becomes 3.88 + (−0.66) = 3.22 eV when fixed by the rival phases.

##### Its transition levels

Its lowest states cross where E_F = (3.88 − (2.67))/1 = 1.22 eV, from 0 to −1.

#### The H interstitial, from void 4

##### Charge +1

VASP printed this energy after each step of the relaxation, in eV, and then these last iterations.

```
   1 F= -.66546573E+03 E0= -.66546545E+03  d E =-.557486E-03  mag=    -0.0000
   1 F= -.66988302E+03 E0= -.66988302E+03  d E =-.669883E+03  mag=    -0.0000
   2 F= -.67190715E+03 E0= -.67190715E+03  d E =-.671907E+03  mag=    -0.0000
   3 F= -.67210810E+03 E0= -.67210810E+03  d E =-.672108E+03  mag=     0.0000
   4 F= -.67264902E+03 E0= -.67264902E+03  d E =-.672649E+03  mag=     0.0000
   5 F= -.67278889E+03 E0= -.67278889E+03  d E =-.672789E+03  mag=    -0.0000
   6 F= -.67287010E+03 E0= -.67287010E+03  d E =-.672870E+03  mag=    -0.0000
   7 F= -.67293432E+03 E0= -.67293432E+03  d E =-.672934E+03  mag=    -0.0000
   8 F= -.67299110E+03 E0= -.67299110E+03  d E =-.672991E+03  mag=    -0.0000
   9 F= -.67301233E+03 E0= -.67301233E+03  d E =-.673012E+03  mag=    -0.0000
  10 F= -.67305743E+03 E0= -.67305743E+03  d E =-.673057E+03  mag=     0.0000
  11 F= -.67327310E+03 E0= -.67327310E+03  d E =-.673273E+03  mag=     0.0000
  12 F= -.67321859E+03 E0= -.67321859E+03  d E =-.673219E+03  mag=     0.0000
  13 F= -.67348919E+03 E0= -.67348919E+03  d E =-.673489E+03  mag=     0.0000
  14 F= -.67379239E+03 E0= -.67379239E+03  d E =-.673792E+03  mag=     0.0000
  15 F= -.67391808E+03 E0= -.67391808E+03  d E =-.673918E+03  mag=     0.0000
  16 F= -.67397716E+03 E0= -.67397716E+03  d E =-.673977E+03  mag=     0.0000
  17 F= -.67410995E+03 E0= -.67410995E+03  d E =-.674110E+03  mag=     0.0000
  18 F= -.67418328E+03 E0= -.67418328E+03  d E =-.674183E+03  mag=     0.0000
  19 F= -.67429010E+03 E0= -.67429010E+03  d E =-.674290E+03  mag=    -0.0000
  20 F= -.67432743E+03 E0= -.67432743E+03  d E =-.674327E+03  mag=     0.0000
  21 F= -.67443690E+03 E0= -.67443690E+03  d E =-.674437E+03  mag=    -0.0000
  22 F= -.67453593E+03 E0= -.67453593E+03  d E =-.674536E+03  mag=    -0.0000
  23 F= -.67461226E+03 E0= -.67461226E+03  d E =-.674612E+03  mag=    -0.0000
  24 F= -.67467837E+03 E0= -.67467837E+03  d E =-.674678E+03  mag=    -0.0000
  25 F= -.67474168E+03 E0= -.67474168E+03  d E =-.674742E+03  mag=     0.0000
  26 F= -.67471709E+03 E0= -.67471709E+03  d E =-.674717E+03  mag=    -0.0000
  27 F= -.67478047E+03 E0= -.67478047E+03  d E =-.674780E+03  mag=    -0.0000
  28 F= -.67482006E+03 E0= -.67482006E+03  d E =-.674820E+03  mag=    -0.0000
  29 F= -.67483665E+03 E0= -.67483665E+03  d E =-.674837E+03  mag=    -0.0000
  30 F= -.67485636E+03 E0= -.67485636E+03  d E =-.674856E+03  mag=    -0.0000
  31 F= -.67488194E+03 E0= -.67488194E+03  d E =-.674882E+03  mag=    -0.0000
  32 F= -.67489026E+03 E0= -.67489026E+03  d E =-.674890E+03  mag=    -0.0000
  33 F= -.67490664E+03 E0= -.67490664E+03  d E =-.674907E+03  mag=    -0.0000
  34 F= -.67492081E+03 E0= -.67492081E+03  d E =-.674921E+03  mag=    -0.0000
  35 F= -.67492704E+03 E0= -.67492704E+03  d E =-.674927E+03  mag=    -0.0000
  36 F= -.67493199E+03 E0= -.67493199E+03  d E =-.674932E+03  mag=    -0.0000
  37 F= -.67493501E+03 E0= -.67493501E+03  d E =-.674935E+03  mag=    -0.0000
   1 F= -.67493635E+03 E0= -.67493635E+03  d E =-.127629E-17  mag=    -0.0000

       N       E                     dE             d eps       ncg     rms          rms(c)
...
DAV:   4    -0.674930722515E+03    0.30607E-01   -0.18590E-01   840   0.106E+00    0.398E-01
DAV:   5    -0.674936828297E+03   -0.61058E-02   -0.59024E-02   956   0.726E-01    0.473E-01
DAV:   6    -0.674936877457E+03   -0.49160E-04   -0.26629E-03   976   0.313E-01    0.336E-01
DAV:   7    -0.674936441210E+03    0.43625E-03   -0.96745E-04   700   0.132E-01    0.271E-01
DAV:   8    -0.674936417962E+03    0.23249E-04   -0.38559E-03  1128   0.180E-01    0.109E-01
DAV:   9    -0.674936352391E+03    0.65570E-04   -0.70829E-04   612   0.179E-01
   1 F= -.67493635E+03 E0= -.67493635E+03  d E =-.127629E-17  mag=    -0.0000

  free  energy   TOTEN  =      -674.93635239 eV
  energy  without entropy=     -674.93635239  energy(sigma->0) =     -674.93635239
```

At this charge every ion could keep its nominal one. It started from PET-MAD's structure, slightly shaken. In 39 steps F fell by 9.47 eV, E0 ended at −674.9363 eV, and the largest force ended at 0.091 eV/Å. The cell's moment is 0.00 μB, against 0.00 without the defect. The relaxation and the second sampling of k took 68 min of wall time on 16 CPU cores.

Its atoms are H 1 to 33, N 34 to 49, Ni 50 to 65 and Br 66 to 81. These are the relaxed atoms nearest to the defect, and any others that moved far, with the moments that VASP found in their spheres.

| Atom | From the defect (Å) | Offset x, y, z (Å) | Moved (Å) | Moment (μB) |
|---|---|---|---|---|
| H33 (the defect's) | 0.00 | 0.00 0.00 0.00 |  | 0.00 |
| N37 | 1.02 | −0.35 0.56 −0.78 | 0.53 | 0.02 |
| H4 | 1.61 | −1.37 0.45 −0.70 | 1.34 | 0.00 |
| H6 | 1.64 | −0.12 0.04 −1.64 | 0.22 | 0.00 |
| H2 | 2.49 | 0.47 0.94 2.26 | 0.09 | 0.00 |
| Ni52 | 2.57 | 2.41 0.44 −0.79 | 0.29 | 1.61 |
| Ni50 | 2.69 | −0.06 2.57 −0.79 | 0.04 | 1.66 |
| Br66 | 2.71 | 2.10 −1.39 1.01 | 0.12 | 0.01 |
| Br67 | 2.77 | −1.97 −1.51 1.22 | 0.05 | −0.15 |
| N43 | 3.06 | −0.01 0.46 3.02 | 0.05 | −0.03 |
| H15 | 3.16 | −0.29 −3.15 0.01 | 0.02 | 0.00 |
| Br73 | 3.27 | 2.05 2.39 0.91 | 0.22 | 0.14 |
| Ni59 | 3.36 | 0.20 −1.48 3.01 | 0.03 | −1.68 |
| Br68 | 3.42 | −1.94 2.60 1.10 | 0.02 | 0.01 |

VASP's levels round the last filled one were these, in eV.

```
 spin component 1
 k-point     1 :       0.2300   -0.2300    0.2500
  band No.  band energies     occupation
    187       1.2785      1.00000
    188       1.5441      1.00000
    189       1.7429      1.00000
    190       1.8706      1.00000
    191       1.9062      1.00000
    192       1.9517      1.00000
    193       4.0990      0.00000
    194       4.1569      0.00000
    195       4.2569      0.00000
    196       4.3186      0.00000
    197       4.3639      0.00000
    198       4.3944      0.00000
 spin component 2
 k-point     1 :       0.2300   -0.2300    0.2500
  band No.  band energies     occupation
    187       1.6225      1.00000
    188       1.7430      1.00000
    189       1.8689      1.00000
    190       1.8874      1.00000
    191       1.9231      1.00000
    192       1.9447      1.00000
    193       3.7968      0.00000
    194       3.9531      0.00000
    195       4.0258      0.00000
    196       4.1390      0.00000
    197       4.1633      0.00000
    198       4.2349      0.00000
```

The mean potential at the atoms differs from the perfect cell's so that +0.004 eV is added to each, and the perfect cell's highest filled level, 1.890 eV, is taken away. The shares are from VASP's projections on the atoms.

| Spin | Band | Level (eV) | Filling | Atoms spanned | Largest shares |
|---|---|---|---|---|---|
| up | 192 | 0.07 | 1.00 | 16.1 | N34 13%, Ni58 13%, Ni57 10% |
| up | 193 | 2.21 | 0.00 | 7.9 | Ni54 17%, Ni51 16%, Ni59 15% |
| down | 192 | 0.06 | 1.00 | 21 | Ni56 10%, Ni64 9%, N41 6% |
| down | 193 | 1.91 | 0.00 | 2.7 | Ni52 56%, Ni50 21%, Ni63 8% |

VASP's potentials at the atoms were these, in eV.

```
       1 -37.8607       2 -37.8587       3 -37.9230       4 -39.2544       5 -37.8240
       6 -39.3354       7 -37.8130       8 -37.9434       9 -37.8943      10 -37.9027
      11 -37.8191      12 -37.8435      13 -37.8094      14 -37.8326      15 -37.8213
      16 -37.8139      17 -37.8235      18 -37.8310      19 -38.0585      20 -37.7965
      21 -37.9207      22 -37.7866      23 -37.8550      24 -38.0641      25 -37.7687
      26 -37.7778      27 -37.8582      28 -37.8054      29 -37.8634      30 -37.7987
      31 -37.9215      32 -37.8537      33 -39.4101      34 -68.0960      35 -68.1198
      36 -68.2000      37 -70.1946      38 -68.1328      39 -68.2310      40 -68.1274
      41 -68.1126      42 -68.2717      43 -68.1116      44 -68.4770      45 -68.0830
      46 -68.1302      47 -68.0631      48 -68.1308      49 -68.1124      50 -94.9680
      51 -94.6613      52 -95.1724      53 -94.6340      54 -94.6669      55 -94.6131
      56 -94.5896      57 -94.6065      58 -94.5812      59 -94.6624      60 -94.6042
      61 -94.6288      62 -94.6590      63 -94.7606      64 -94.5875      65 -94.7546
      66 -68.0822      67 -67.6524      68 -67.9106      69 -67.6532      70 -67.9078
      71 -67.8977      72 -68.0580      73 -67.9184      74 -67.8905      75 -67.5945
      76 -67.9154      77 -67.5970      78 -67.9059      79 -67.5545      80 -67.8743
      81 -67.5669
```

The point-charge model gives +0.285 eV for the images. Beyond 5.53 Å the 20 far atoms' potentials differ from the model's by −0.017 V, with a scatter of 0.033 V. So E_corr = 0.285 − (+1)(−0.017) = +0.302 eV.

E_defect − E_perfect = −674.9363 − (−668.4000) = −6.536 eV.

With the second sampling of k the same atoms gave this.

```
   1 F= -.67493296E+03 E0= -.67493296E+03  d E =-.574545E-21  mag=     0.0000
```

There the difference is −674.9330 − (−668.3946) = −6.538 eV. The error bar is √(0.002² + 0.033² + 0.009²), which is rounded to 0.04 eV.

Against the pure elements, with E_F = 0, E_f = −6.536 + (0.302) − (−3.410) + (+1)(2.018) = −0.81 ± 0.04 eV. It becomes −0.81 − (−0.66) = −0.14 eV when fixed by the rival phases.

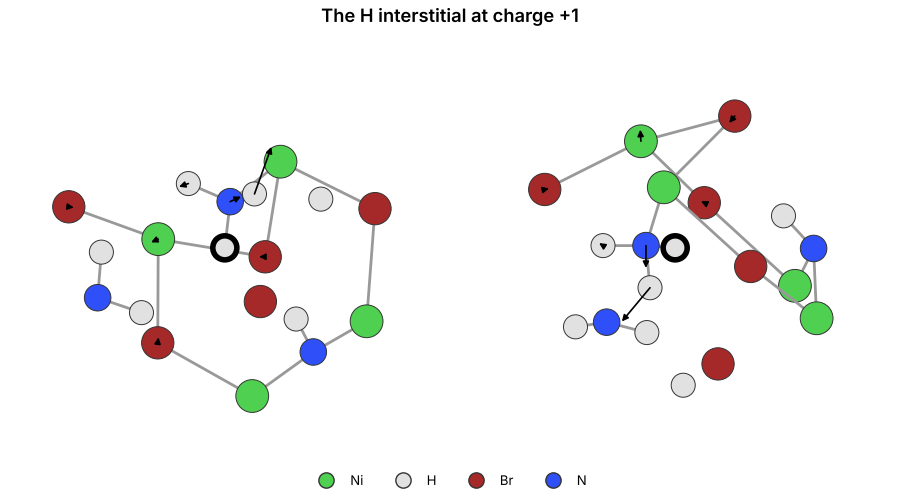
The relaxed atoms within 3.7 Å of the H interstitial at charge +1, in two views. The defect's own atom has a thick black ring. An arrow starts at an atom's new place and shows the move that brought it there, at true scale, where that is over 0.1 Å.

##### Charge +1, another start, from the atoms of charge 0

VASP printed this energy after each step of the relaxation, in eV, and then these last iterations.

```
   1 F= -.67159683E+03 E0= -.67159006E+03  d E =-.135336E-01  mag=     1.0000
   1 F= -.67182036E+03 E0= -.67181441E+03  d E =-.671820E+03  mag=     1.0000
   2 F= -.67190655E+03 E0= -.67190081E+03  d E =-.671907E+03  mag=     1.0000
   3 F= -.67191232E+03 E0= -.67190666E+03  d E =-.671912E+03  mag=     1.0000
   4 F= -.67194080E+03 E0= -.67193515E+03  d E =-.671941E+03  mag=     1.0000
   5 F= -.67194061E+03 E0= -.67193496E+03  d E =-.671941E+03  mag=     1.0000
   6 F= -.67194545E+03 E0= -.67193980E+03  d E =-.671945E+03  mag=     1.0000
   7 F= -.67194540E+03 E0= -.67193976E+03  d E =-.671945E+03  mag=     1.0000
   8 F= -.67194710E+03 E0= -.67194146E+03  d E =-.671947E+03  mag=     1.0000
   1 F= -.67194741E+03 E0= -.67194176E+03  d E =-.112912E-01  mag=     1.0000

       N       E                     dE             d eps       ncg     rms          rms(c)
...
DAV:   3    -0.671958189618E+03    0.24971E-01   -0.33008E-02  1144   0.956E-01    0.734E-01
DAV:   4    -0.671945881791E+03    0.12308E-01   -0.69168E-02  1016   0.910E-01    0.299E-01
DAV:   5    -0.671947872483E+03   -0.19907E-02   -0.24220E-02  1064   0.706E-01    0.356E-01
DAV:   6    -0.671947588976E+03    0.28351E-03   -0.14951E-03   960   0.246E-01    0.244E-01
DAV:   7    -0.671947401157E+03    0.18782E-03   -0.14262E-03   976   0.127E-01    0.139E-01
DAV:   8    -0.671947405526E+03   -0.43694E-05   -0.40124E-04   512   0.104E-01
   1 F= -.67194741E+03 E0= -.67194176E+03  d E =-.112912E-01  mag=     1.0000

  free  energy   TOTEN  =      -671.94740553 eV
  energy  without entropy=     -671.93611430  energy(sigma->0) =     -671.94175991
```

It started from an earlier relaxed structure of charge 0, whose atoms had ended in other places. In 10 steps F fell by 0.35 eV, E0 ended at −671.9418 eV, and the largest force ended at 0.024 eV/Å. The cell's moment is 1.00 μB, against 0.00 without the defect. The relaxation and the second sampling of k took 17 min of wall time on 16 CPU cores.

Its atoms are H 1 to 33, N 34 to 49, Ni 50 to 65 and Br 66 to 81. These are the relaxed atoms nearest to the defect, and any others that moved far, with the moments that VASP found in their spheres.

| Atom | From the defect (Å) | Offset x, y, z (Å) | Moved (Å) | Moment (μB) |
|---|---|---|---|---|
| H33 (the defect's) | 0.00 | 0.00 0.00 0.00 |  | −0.05 |
| Ni50 | 1.43 | −0.86 −0.01 −1.14 | 0.20 | 0.99 |
| Br73 | 1.96 | 1.74 −0.01 0.91 | 0.33 | 0.08 |
| N37 | 2.23 | −0.51 −1.91 −1.02 | 0.03 | 0.01 |
| N42 | 2.23 | −0.53 1.90 −1.05 | 0.06 | 0.01 |
| H2 | 2.51 | −0.24 −1.65 1.88 | 0.06 | 0.00 |
| H31 | 2.52 | −0.95 2.32 −0.22 | 0.07 | 0.00 |
| H4 | 2.52 | −0.94 −2.33 −0.20 | 0.06 | 0.00 |
| H27 | 2.54 | −0.23 1.68 1.90 | 0.04 | 0.00 |
| Ni65 | 2.76 | 1.44 2.11 −1.06 | 0.06 | 1.69 |
| Ni52 | 2.77 | 1.44 −2.12 −1.05 | 0.03 | 1.69 |
| Br68 | 2.84 | −2.70 0.00 0.88 | 0.10 | 0.02 |
| Br71 | 3.14 | 1.45 0.00 −2.78 | 0.02 | 0.15 |
| H6 | 3.15 | −0.96 −2.40 −1.80 | 0.04 | 0.00 |
| Ni53 | 5.77 | −2.59 −1.95 −4.77 | 0.05 | −0.49 |

VASP's levels round the last filled one were these, in eV.

```
 spin component 1
 k-point     1 :       0.2300   -0.2300    0.2500
  band No.  band energies     occupation
    187       1.4861      1.00000
    188       1.6363      1.00000
    189       1.7421      1.00000
    190       1.8004      1.00000
    191       1.8413      1.00000
    192       1.8541      1.00000
    193       2.7445      0.50000
    194       3.5705      0.00000
    195       3.9504      0.00000
    196       4.0165      0.00000
    197       4.1025      0.00000
    198       4.1691      0.00000
 spin component 2
 k-point     1 :       0.2300   -0.2300    0.2500
  band No.  band energies     occupation
    187       1.3580      1.00000
    188       1.6355      1.00000
    189       1.7182      1.00000
    190       1.8060      1.00000
    191       1.8712      0.99986
    192       1.9227      0.50014
    193       2.9080      0.00000
    194       4.0587      0.00000
    195       4.1043      0.00000
    196       4.2119      0.00000
    197       4.2765      0.00000
    198       4.2997      0.00000
```

The mean potential at the atoms differs from the perfect cell's so that +0.030 eV is added to each, and the perfect cell's highest filled level, 1.890 eV, is taken away. The shares are from VASP's projections on the atoms.

| Spin | Band | Level (eV) | Filling | Atoms spanned | Largest shares |
|---|---|---|---|---|---|
| up | 192 | −0.01 | 1.00 | 19 | Ni60 12%, N45 9%, Ni58 8% |
| up | 193 | 0.88 | 0.50 | 1.6 | Ni53 79%, Br76 5%, Br70 4% |
| up | 194 | 1.71 | 0.00 | 2.1 | Ni53 68%, N35 5%, N38 5% |
| down | 192 | 0.06 | 0.50 | 16.3 | N46 12%, Ni62 11%, Ni61 11% |
| down | 193 | 1.05 | 0.00 | 2.7 | Ni53 59%, N38 7%, N35 7% |

The defect, or an ion beside it, has taken one or more electrons from the host, each of which leaves a hole. The orbital that holds the hole, or part of it, spans 16.3 atoms and lies near the valence band's edge, so the hole has gone to the band. Another start for this charge left no carrier in a band, and that one counts as the defect's own state. Its cell's energy is 2.99 eV lower than this.

##### Charge 0, from the atoms of charge +1

VASP printed this energy after each step of the relaxation, in eV, and then these last iterations.

```
   1 F= -.67103395E+03 E0= -.67103243E+03  d E =-.305026E-02  mag=    -0.8666
   1 F= -.67110754E+03 E0= -.67110754E+03  d E =-.671108E+03  mag=    -0.9985
   2 F= -.67111999E+03 E0= -.67111999E+03  d E =-.671120E+03  mag=    -0.9990
   3 F= -.67112673E+03 E0= -.67112673E+03  d E =-.671127E+03  mag=    -1.0001
   4 F= -.67112998E+03 E0= -.67112998E+03  d E =-.671130E+03  mag=    -1.0003
   5 F= -.67113201E+03 E0= -.67113201E+03  d E =-.671132E+03  mag=    -1.0009
   6 F= -.67113295E+03 E0= -.67113295E+03  d E =-.671133E+03  mag=    -1.0013
   1 F= -.67113373E+03 E0= -.67113373E+03  d E =-.324679E-11  mag=    -1.0000

       N       E                     dE             d eps       ncg     rms          rms(c)
...
DAV:   4    -0.671135835750E+03    0.14814E-01   -0.38830E-02  1000   0.708E-01    0.609E-01
DAV:   5    -0.671133616717E+03    0.22190E-02   -0.56963E-02  1096   0.941E-01    0.898E-01
DAV:   6    -0.671133406881E+03    0.20984E-03   -0.17743E-02  1128   0.800E-01    0.257E-01
DAV:   7    -0.671133700230E+03   -0.29335E-03   -0.14048E-03   776   0.142E-01    0.292E-01
DAV:   8    -0.671133581994E+03    0.11824E-03   -0.19438E-03   920   0.378E-01    0.112E-01
DAV:   9    -0.671133732852E+03   -0.15086E-03   -0.14180E-03   944   0.118E-01
   1 F= -.67113373E+03 E0= -.67113373E+03  d E =-.324679E-11  mag=    -1.0000

  free  energy   TOTEN  =      -671.13373285 eV
  energy  without entropy=     -671.13373285  energy(sigma->0) =     -671.13373285
```

It has 1 electron more than the nominal charges would give. It started from an earlier relaxed structure of charge +1, whose atoms had ended in other places. In 8 steps F fell by 0.10 eV, E0 ended at −671.1337 eV, and the largest force ended at 0.026 eV/Å. The cell's moment is −1.00 μB, against 0.00 without the defect. The relaxation and the second sampling of k took 52 min of wall time on 16 CPU cores.

Its atoms are H 1 to 33, N 34 to 49, Ni 50 to 65 and Br 66 to 81. These are the relaxed atoms nearest to the defect, and any others that moved far, with the moments that VASP found in their spheres.

| Atom | From the defect (Å) | Offset x, y, z (Å) | Moved (Å) | Moment (μB) |
|---|---|---|---|---|
| H33 (the defect's) | 0.00 | 0.00 0.00 0.00 |  | 0.00 |
| N37 | 1.03 | −0.33 0.56 −0.79 | 0.44 | 0.01 |
| H4 | 1.61 | −1.35 0.48 −0.74 | 1.28 | 0.00 |
| H6 | 1.64 | −0.09 0.04 −1.64 | 0.32 | 0.00 |
| H2 | 2.45 | 0.39 0.96 2.22 | 0.05 | 0.00 |
| Ni52 | 2.49 | 2.31 0.47 −0.81 | 0.27 | 1.17 |
| Br66 | 2.68 | 2.01 −1.42 1.06 | 0.06 | −0.03 |
| Ni50 | 2.69 | −0.02 2.57 −0.79 | 0.09 | 1.50 |
| Br67 | 2.79 | −2.04 −1.47 1.22 | 0.04 | −0.15 |
| N43 | 3.04 | −0.08 0.48 3.00 | 0.02 | −0.04 |
| H15 | 3.15 | −0.36 −3.13 0.01 | 0.02 | 0.00 |
| Ni59 | 3.33 | 0.14 −1.46 2.99 | 0.02 | −1.67 |
| Br73 | 3.36 | 2.02 2.52 0.94 | 0.10 | 0.13 |
| Br68 | 3.47 | −2.03 2.60 1.10 | 0.02 | −0.01 |

VASP's levels round the last filled one were these, in eV.

```
 spin component 1
 k-point     1 :       0.2300   -0.2300    0.2500
  band No.  band energies     occupation
    187       1.7245      1.00000
    188       1.8064      1.00000
    189       1.8697      1.00000
    190       1.8790      1.00000
    191       1.9743      1.00000
    192       2.1621      1.00000
    193       4.0390      0.00000
    194       4.0934      0.00000
    195       4.1962      0.00000
    196       4.2848      0.00000
    197       4.3044      0.00000
    198       4.3245      0.00000
 spin component 2
 k-point     1 :       0.2300   -0.2300    0.2500
  band No.  band energies     occupation
    188       1.8275      1.00000
    189       1.8469      1.00000
    190       1.9161      1.00000
    191       1.9264      1.00000
    192       2.2565      1.00000
    193       3.8509      1.00000
    194       4.0561      0.00000
    195       4.1124      0.00000
    196       4.2335      0.00000
    197       4.2943      0.00000
    198       4.3101      0.00000
    199       4.3779      0.00000
```

The mean potential at the atoms differs from the perfect cell's so that −0.023 eV is added to each, and the perfect cell's highest filled level, 1.890 eV, is taken away. The shares are from VASP's projections on the atoms.

| Spin | Band | Level (eV) | Filling | Atoms spanned | Largest shares |
|---|---|---|---|---|---|
| up | 192 | 0.25 | 1.00 | 6.4 | Ni52 24%, N44 24%, Ni63 17% |
| up | 193 | 2.13 | 0.00 | 8.4 | Ni54 16%, Ni62 15%, Ni51 13% |
| down | 192 | 0.34 | 1.00 | 1.1 | Ni52 94% |
| down | 193 | 1.94 | 1.00 | 2.4 | Ni52 60%, Ni50 22%, Ni65 5% |
| down | 194 | 2.14 | 0.00 | 6 | Ni55 25%, Ni58 19%, Ni57 17% |

E_defect − E_perfect = −671.1337 − (−668.4000) = −2.734 eV.

With the second sampling of k the same atoms gave this.

```
   1 F= -.67113103E+03 E0= -.67113103E+03  d E =-.289224E-10  mag=    -0.9993
```

There the difference is −671.1310 − (−668.3946) = −2.736 eV. The error bar is √(0.003² + 0.001²), which is rounded to 0.01 eV.

Against the pure elements, with E_F = 0, E_f = −2.734 − (−3.410) = 0.68 ± 0.01 eV. It becomes 0.68 − (−0.66) = 1.34 eV when fixed by the rival phases.

##### Charge 0, another start

VASP printed this energy after each step of the relaxation, in eV, and then these last iterations.

```
   1 F= -.66271115E+03 E0= -.66271115E+03  d E =-.172131E-19  mag=    -1.0001
   1 F= -.66730151E+03 E0= -.66730151E+03  d E =-.667302E+03  mag=    -1.0000
   2 F= -.66920904E+03 E0= -.66920904E+03  d E =-.669209E+03  mag=    -1.0000
   3 F= -.67002462E+03 E0= -.67002462E+03  d E =-.670025E+03  mag=    -1.0000
   4 F= -.67007227E+03 E0= -.67007227E+03  d E =-.670072E+03  mag=    -1.0000
   5 F= -.67049247E+03 E0= -.67049247E+03  d E =-.670492E+03  mag=    -1.0000
   6 F= -.67051651E+03 E0= -.67051651E+03  d E =-.670517E+03  mag=    -1.0000
   7 F= -.67057345E+03 E0= -.67057345E+03  d E =-.670573E+03  mag=    -1.0000
   8 F= -.67057948E+03 E0= -.67057948E+03  d E =-.670579E+03  mag=    -1.0000
   9 F= -.67058950E+03 E0= -.67058950E+03  d E =-.670589E+03  mag=    -1.0000
  10 F= -.67059499E+03 E0= -.67059499E+03  d E =-.670595E+03  mag=    -1.0000
  11 F= -.67060012E+03 E0= -.67060012E+03  d E =-.670600E+03  mag=    -1.0000
  12 F= -.67060267E+03 E0= -.67060267E+03  d E =-.670603E+03  mag=    -1.0000
  13 F= -.67060400E+03 E0= -.67060400E+03  d E =-.670604E+03  mag=    -1.0000
   1 F= -.67060487E+03 E0= -.67060487E+03  d E =-.317244E-14  mag=    -1.0000

       N       E                     dE             d eps       ncg     rms          rms(c)
...
DAV:   4    -0.670601765523E+03    0.14782E-01   -0.91631E-02   888   0.870E-01    0.253E-01
DAV:   5    -0.670605470756E+03   -0.37052E-02   -0.37004E-02  1048   0.767E-01    0.389E-01
DAV:   6    -0.670605267409E+03    0.20335E-03   -0.12344E-03   824   0.270E-01    0.284E-01
DAV:   7    -0.670605035387E+03    0.23202E-03   -0.29754E-04   440   0.102E-01    0.231E-01
DAV:   8    -0.670604841001E+03    0.19439E-03   -0.27414E-03   976   0.144E-01    0.128E-01
DAV:   9    -0.670604866460E+03   -0.25460E-04   -0.43651E-04   552   0.828E-02
   1 F= -.67060487E+03 E0= -.67060487E+03  d E =-.317244E-14  mag=    -1.0000

  free  energy   TOTEN  =      -670.60486646 eV
  energy  without entropy=     -670.60486646  energy(sigma->0) =     -670.60486646
```

It has 1 electron more than the nominal charges would give. It started from PET-MAD's structure, with the bonds round one or two ions bent to hold the extra charge, slightly shaken. In 15 steps F fell by 7.89 eV, E0 ended at −670.6049 eV, and the largest force ended at 0.038 eV/Å. The cell's moment is −1.00 μB, against 0.00 without the defect. The relaxation and the second sampling of k took 28 min of wall time on 16 CPU cores.

Its atoms are H 1 to 33, N 34 to 49, Ni 50 to 65 and Br 66 to 81. These are the relaxed atoms nearest to the defect, and any others that moved far, with the moments that VASP found in their spheres.

| Atom | From the defect (Å) | Offset x, y, z (Å) | Moved (Å) | Moment (μB) |
|---|---|---|---|---|
| H33 (the defect's) | 0.00 | 0.00 0.00 0.00 |  | −0.05 |
| Ni50 | 1.42 | −0.87 0.00 −1.13 | 0.20 | 0.98 |
| Br73 | 1.98 | 1.77 −0.01 0.89 | 0.34 | 0.08 |
| N42 | 2.22 | −0.50 1.90 −1.03 | 0.05 | 0.01 |
| N37 | 2.23 | −0.50 −1.90 −1.05 | 0.05 | 0.01 |
| H2 | 2.50 | −0.23 −1.66 1.85 | 0.07 | 0.00 |
| H27 | 2.51 | −0.20 1.64 1.89 | 0.04 | 0.00 |
| H31 | 2.51 | −0.93 2.33 −0.20 | 0.07 | 0.00 |
| H4 | 2.54 | −0.95 −2.35 −0.25 | 0.05 | 0.00 |
| Ni52 | 2.77 | 1.46 −2.11 −1.05 | 0.04 | 1.68 |
| Ni65 | 2.78 | 1.46 2.12 −1.06 | 0.04 | 1.68 |
| Br68 | 2.82 | −2.70 0.00 0.83 | 0.10 | 0.00 |
| H6 | 3.15 | −0.94 −2.36 −1.86 | 0.03 | 0.00 |
| Br71 | 3.15 | 1.46 0.01 −2.79 | 0.03 | 0.15 |

VASP's levels round the last filled one were these, in eV.

```
 spin component 1
 k-point     1 :       0.2300   -0.2300    0.2500
  band No.  band energies     occupation
    187       1.5327      1.00000
    188       1.6561      1.00000
    189       1.7737      1.00000
    190       1.8328      1.00000
    191       1.8720      1.00000
    192       1.9072      1.00000
    193       4.0286      0.00000
    194       4.0833      0.00000
    195       4.1845      0.00000
    196       4.2629      0.00000
    197       4.2919      0.00000
    198       4.2974      0.00000
 spin component 2
 k-point     1 :       0.2300   -0.2300    0.2500
  band No.  band energies     occupation
    188       1.6056      1.00000
    189       1.6969      1.00000
    190       1.8005      1.00000
    191       1.8400      1.00000
    192       1.8908      1.00000
    193       1.9187      1.00000
    194       4.0479      0.00000
    195       4.0921      0.00000
    196       4.1802      0.00000
    197       4.2731      0.00000
    198       4.2971      0.00000
    199       4.3391      0.00000
```

The mean potential at the atoms differs from the perfect cell's so that −0.010 eV is added to each, and the perfect cell's highest filled level, 1.890 eV, is taken away. The shares are from VASP's projections on the atoms.

| Spin | Band | Level (eV) | Filling | Atoms spanned | Largest shares |
|---|---|---|---|---|---|
| up | 192 | 0.01 | 1.00 | 21.3 | N34 8%, Ni57 8%, Ni58 8% |
| up | 193 | 2.13 | 0.00 | 8.5 | Ni54 15%, Ni51 14%, Ni62 14% |
| down | 193 | 0.02 | 1.00 | 25.3 | Ni53 7%, N38 7%, N48 6% |
| down | 194 | 2.15 | 0.00 | 7.1 | Ni57 21%, Ni60 17%, Ni65 14% |

E_defect − E_perfect = −670.6049 − (−668.4000) = −2.205 eV.

With the second sampling of k the same atoms gave this.

```
   1 F= -.67060378E+03 E0= -.67060378E+03  d E =-.967119E-13  mag=    -0.9996
```

There the difference is −670.6038 − (−668.3946) = −2.209 eV. The error bar is √(0.004² + 0.001²), which is rounded to 0.01 eV.

Against the pure elements, with E_F = 0, E_f = −2.205 − (−3.410) = 1.21 ± 0.01 eV. It becomes 1.21 − (−0.66) = 1.87 eV when fixed by the rival phases. The first start shown for this charge has a formation energy lower by 0.529 eV, and that one counts.

##### Charge −1

VASP printed this energy after each step of the relaxation, in eV, and then these last iterations.

```
   1 F= -.65875911E+03 E0= -.65875176E+03  d E =-.147059E-01  mag=    -1.6109
   1 F= -.66305510E+03 E0= -.66305083E+03  d E =-.663055E+03  mag=    -1.4131
   1 F= -.66537071E+03 E0= -.66536556E+03  d E =-.103006E-01  mag=    -1.5777
   1 F= -.66593465E+03 E0= -.66592970E+03  d E =-.989440E-02  mag=    -1.4191
   1 F= -.66627817E+03 E0= -.66627260E+03  d E =-.111332E-01  mag=    -1.1542
   1 F= -.66648273E+03 E0= -.66647713E+03  d E =-.111944E-01  mag=    -1.1407
   1 F= -.66652714E+03 E0= -.66652151E+03  d E =-.112506E-01  mag=    -1.0824
   1 F= -.66655508E+03 E0= -.66654944E+03  d E =-.112752E-01  mag=    -1.0469
   1 F= -.66656692E+03 E0= -.66656127E+03  d E =-.112861E-01  mag=    -1.0089
   1 F= -.66657688E+03 E0= -.66657123E+03  d E =-.112888E-01  mag=    -1.0195
   1 F= -.66658261E+03 E0= -.66657699E+03  d E =-.112423E-01  mag=    -0.9224
   1 F= -.66658749E+03 E0= -.66658192E+03  d E =-.111238E-01  mag=    -0.9221
   1 F= -.66658975E+03 E0= -.66658411E+03  d E =-.112742E-01  mag=    -0.8909

       N       E                     dE             d eps       ncg     rms          rms(c)
...
DAV:   9    -0.666589529094E+03   -0.54003E-03   -0.13873E-02  1096   0.117E+00    0.108E+00
DAV:  10    -0.666589113844E+03    0.41525E-03   -0.55617E-03  1136   0.898E-01    0.886E-01
DAV:  11    -0.666588919056E+03    0.19479E-03   -0.77991E-03  1216   0.992E-01    0.548E-01
DAV:  12    -0.666589487049E+03   -0.56799E-03   -0.72141E-03  1232   0.672E-01    0.319E-01
DAV:  13    -0.666589748851E+03   -0.26180E-03   -0.28492E-03  1056   0.481E-01    0.278E-01
DAV:  14    -0.666589746037E+03    0.28147E-05   -0.12885E-03   824   0.396E-01
   1 F= -.66658975E+03 E0= -.66658411E+03  d E =-.112742E-01  mag=    -0.8909

  free  energy   TOTEN  =      -666.58974604 eV
  energy  without entropy=     -666.57847180  energy(sigma->0) =     -666.58410892
```

It started from PET-MAD's structure, with the bonds round one or two ions bent to hold the extra charge, slightly shaken. In 13 steps F fell by 7.83 eV, E0 ended at −666.5841 eV, and the largest force ended at 0.119 eV/Å. The cell's moment is −0.93 μB, against 0.00 without the defect. The relaxation and the second sampling of k took 108 min of wall time on 16 CPU cores.

Its atoms are H 1 to 33, N 34 to 49, Ni 50 to 65 and Br 66 to 81. These are the relaxed atoms nearest to the defect, and any others that moved far, with the moments that VASP found in their spheres.

| Atom | From the defect (Å) | Offset x, y, z (Å) | Moved (Å) | Moment (μB) |
|---|---|---|---|---|
| H33 (the defect's) | 0.00 | 0.00 0.00 0.00 |  | −0.04 |
| Ni50 | 1.42 | −0.87 0.02 −1.12 | 0.20 | 0.97 |
| Br73 | 1.98 | 1.76 0.04 0.92 | 0.36 | 0.07 |
| N37 | 2.23 | −0.52 −1.88 −1.06 | 0.05 | 0.00 |
| N42 | 2.23 | −0.52 1.92 −1.00 | 0.06 | 0.01 |
| H2 | 2.49 | −0.24 −1.64 1.86 | 0.07 | 0.00 |
| H31 | 2.51 | −0.94 2.33 −0.17 | 0.11 | 0.00 |
| H27 | 2.53 | −0.20 1.65 1.91 | 0.05 | 0.00 |
| H4 | 2.56 | −0.98 −2.35 −0.28 | 0.06 | 0.00 |
| Ni52 | 2.77 | 1.44 −2.12 −1.06 | 0.03 | 1.60 |
| Ni65 | 2.79 | 1.44 2.15 −1.03 | 0.02 | 1.63 |
| Br68 | 2.82 | −2.70 0.02 0.83 | 0.09 | 0.01 |
| Br71 | 3.13 | 1.45 0.03 −2.77 | 0.05 | 0.15 |
| H6 | 3.14 | −0.96 −2.33 −1.88 | 0.06 | 0.00 |

VASP's levels round the last filled one were these, in eV.

```
 spin component 1
 k-point     1 :       0.2300   -0.2300    0.2500
  band No.  band energies     occupation
    188       1.7033      1.00000
    189       1.8196      1.00000
    190       1.8698      1.00000
    191       1.9132      1.00000
    192       1.9590      1.00000
    193       4.0032      0.53629
    194       4.0571      0.00010
    195       4.1577      0.00000
    196       4.2432      0.00000
    197       4.2641      0.00000
    198       4.2767      0.00000
    199       4.3251      0.00000
 spin component 2
 k-point     1 :       0.2300   -0.2300    0.2500
  band No.  band energies     occupation
    188       1.6810      1.00000
    189       1.7756      1.00000
    190       1.8786      1.00000
    191       1.9153      1.00000
    192       1.9630      1.00000
    193       1.9838      1.00000
    194       4.0058      0.46295
    195       4.0499      0.00066
    196       4.1386      0.00000
    197       4.2412      0.00000
    198       4.2647      0.00000
    199       4.3084      0.00000
```

The mean potential at the atoms differs from the perfect cell's so that −0.047 eV is added to each, and the perfect cell's highest filled level, 1.890 eV, is taken away. The shares are from VASP's projections on the atoms.

| Spin | Band | Level (eV) | Filling | Atoms spanned | Largest shares |
|---|---|---|---|---|---|
| up | 193 | 2.07 | 0.54 | 8.6 | Ni54 14%, Ni62 13%, Ni51 13% |
| up | 194 | 2.12 | 0.00 | 8.5 | Ni61 14%, Ni54 14%, Ni59 14% |
| down | 193 | 0.05 | 1.00 | 28.8 | Ni53 6%, Ni54 6%, N38 5% |
| down | 194 | 2.07 | 0.46 | 6.7 | Ni52 22%, Ni57 19%, Ni65 15% |

The orbital that holds the electron, or part of it, spans 6.7 atoms and lies near the conduction band's edge, so the electron has gone to the band. From this start the defect doesn't localise that carrier, so this isn't counted as a charge state of its own. The carrier is taken as free, which leaves out any weaker binding.

##### Its transition levels

Its lowest states cross where E_F = (0.68 − (−0.81))/1 = 1.48 eV, from +1 to 0.

#### The H-on-Ni antisite, on site Ni1

##### Charge +1

VASP printed this energy after each step of the relaxation, in eV, and then these last iterations.

```
   1 F= -.65782263E+03 E0= -.65781479E+03  d E =-.156728E-01  mag=    -2.6390
   1 F= -.65990930E+03 E0= -.65990322E+03  d E =-.659909E+03  mag=    -2.8073
   2 F= -.66132120E+03 E0= -.66131552E+03  d E =-.661321E+03  mag=    -2.7880
   3 F= -.65984640E+03 E0= -.65984093E+03  d E =-.659846E+03  mag=    -2.6668
   4 F= -.66152276E+03 E0= -.66151765E+03  d E =-.661523E+03  mag=    -2.5048
   5 F= -.66165941E+03 E0= -.66165606E+03  d E =-.661659E+03  mag=    -2.1196
   6 F= -.66184617E+03 E0= -.66184378E+03  d E =-.661846E+03  mag=    -2.0053
   7 F= -.66180156E+03 E0= -.66179935E+03  d E =-.661802E+03  mag=    -2.0007
   8 F= -.66199918E+03 E0= -.66199660E+03  d E =-.661999E+03  mag=    -2.0079
   9 F= -.66215118E+03 E0= -.66214888E+03  d E =-.662151E+03  mag=    -2.0006
  10 F= -.66223573E+03 E0= -.66223364E+03  d E =-.662236E+03  mag=    -2.0003
  11 F= -.66228972E+03 E0= -.66228722E+03  d E =-.662290E+03  mag=    -2.0005
  12 F= -.66231505E+03 E0= -.66231221E+03  d E =-.662315E+03  mag=    -2.0002
  13 F= -.66233051E+03 E0= -.66232748E+03  d E =-.662331E+03  mag=    -1.9990
  14 F= -.66233739E+03 E0= -.66233428E+03  d E =-.662337E+03  mag=    -1.9997
  15 F= -.66234669E+03 E0= -.66234361E+03  d E =-.662347E+03  mag=    -1.9990
  16 F= -.66234882E+03 E0= -.66234556E+03  d E =-.662349E+03  mag=    -1.9987
  17 F= -.66235051E+03 E0= -.66234717E+03  d E =-.662351E+03  mag=    -2.0003
  18 F= -.66235209E+03 E0= -.66234868E+03  d E =-.662352E+03  mag=    -2.0001
   1 F= -.66235361E+03 E0= -.66235010E+03  d E =-.703736E-02  mag=    -2.0000

       N       E                     dE             d eps       ncg     rms          rms(c)
...
DAV:   2    -0.662408494798E+03    0.32723E-01   -0.30838E-01  1112   0.372E+00    0.190E+00
DAV:   3    -0.662386155041E+03    0.22340E-01   -0.41867E-02  1072   0.152E+00    0.123E+00
DAV:   4    -0.662362592066E+03    0.23563E-01   -0.44453E-02  1000   0.915E-01    0.692E-01
DAV:   5    -0.662352622600E+03    0.99695E-02   -0.49528E-02   880   0.642E-01    0.314E-01
DAV:   6    -0.662353629116E+03   -0.10065E-02   -0.15407E-02  1040   0.404E-01    0.296E-01
DAV:   7    -0.662353614607E+03    0.14509E-04   -0.11379E-03   816   0.169E-01
   1 F= -.66235361E+03 E0= -.66235010E+03  d E =-.703736E-02  mag=    -2.0000

  free  energy   TOTEN  =      -662.35361461 eV
  energy  without entropy=     -662.34657725  energy(sigma->0) =     -662.35009593
```

It started from the perfect crystal's positions, with the bonds round one or two ions bent to hold the extra charge, slightly shaken. In 20 steps F fell by 4.53 eV, E0 ended at −662.3501 eV, and the largest force ended at 0.105 eV/Å. The cell's moment is −2.00 μB, against 0.00 without the defect. The relaxation and the second sampling of k took 38 min of wall time on 16 CPU cores.

Its atoms are H 1 to 33, N 34 to 49, Ni 50 to 64 and Br 65 to 80. These are the relaxed atoms nearest to the defect, and any others that moved far, with the moments that VASP found in their spheres.

| Atom | From the defect (Å) | Offset x, y, z (Å) | Moved (Å) | Moment (μB) |
|---|---|---|---|---|
| H9 (the defect's) | 0.00 | 0.00 0.00 0.00 | 1.09 | 0.00 |
| N37 | 1.02 | 0.36 −0.96 0.00 | 0.09 | 0.01 |
| H4 | 1.64 | −0.05 −1.42 0.81 | 0.10 | 0.00 |
| H6 | 1.64 | −0.06 −1.42 −0.81 | 0.11 | 0.00 |
| Ni51 | 2.54 | 2.36 −0.95 0.00 | 0.13 | 1.67 |
| Br67 | 2.87 | −1.78 1.11 1.96 | 0.11 | −0.03 |
| Br69 | 2.88 | −1.78 1.11 −1.97 | 0.11 | −0.02 |
| H1 | 3.12 | 0.66 −0.57 −2.99 | 0.04 | 0.00 |
| H2 | 3.12 | 0.67 −0.57 2.99 | 0.04 | 0.00 |
| Br70 | 3.14 | 2.37 1.08 −1.75 | 0.06 | 0.12 |
| Br72 | 3.14 | 2.37 1.08 1.75 | 0.05 | 0.12 |
| N42 | 3.17 | 0.41 3.14 0.00 | 0.13 | −0.60 |
| H32 | 3.23 | −0.19 3.11 0.83 | 0.38 | 0.01 |
| H22 | 3.27 | −0.20 3.16 −0.82 | 0.33 | 0.01 |

VASP's levels round the last filled one were these, in eV.

```
 spin component 1
 k-point     1 :       0.2300   -0.2300    0.2500
  band No.  band energies     occupation
    181       1.1239      1.00000
    182       1.3268      1.00000
    183       1.5210      1.00000
    184       1.6464      1.00000
    185       1.7113      1.00000
    186       1.7335      1.00000
    187       2.6229      0.00000
    188       3.7740      0.00000
    189       3.8259      0.00000
    190       3.9405      0.00000
    191       4.0277      0.00000
    192       4.0383      0.00000
 spin component 2
 k-point     1 :       0.2300   -0.2300    0.2500
  band No.  band energies     occupation
    183       1.0507      1.00000
    184       1.4785      1.00000
    185       1.5888      1.00000
    186       1.6565      1.00000
    187       1.7278      1.00000
    188       1.7894      0.83441
    189       1.8169      0.16559
    190       3.7729      0.00000
    191       3.9521      0.00000
    192       4.0028      0.00000
    193       4.1432      0.00000
    194       4.2073      0.00000
```

The mean potential at the atoms differs from the perfect cell's so that +0.250 eV is added to each, and the perfect cell's highest filled level, 1.890 eV, is taken away. The shares are from VASP's projections on the atoms.

| Spin | Band | Level (eV) | Filling | Atoms spanned | Largest shares |
|---|---|---|---|---|---|
| up | 186 | 0.09 | 1.00 | 14.9 | Ni54 16%, N47 9%, N36 9% |
| up | 187 | 0.98 | 0.00 | 2 | N42 70%, Ni64 9%, Br70 3% |
| down | 188 | 0.15 | 0.83 | 28.2 | Ni55 6%, N40 5%, Ni63 5% |
| down | 189 | 0.18 | 0.17 | 21.2 | Ni63 9%, Ni55 9%, N49 6% |

The orbital that holds the hole, or part of it, spans 28.2 atoms and lies near the valence band's edge, so the hole has gone to the band. From this start the defect doesn't localise that carrier, so this isn't counted as a charge state of its own. The carrier is taken as free, which leaves out any weaker binding.

##### Charge 0

VASP printed this energy after each step of the relaxation, in eV, and then these last iterations.

```
   1 F= -.65636978E+03 E0= -.65636978E+03  d E =-.736831E-10  mag=    -3.0002
   1 F= -.65869728E+03 E0= -.65869728E+03  d E =-.658697E+03  mag=    -3.0001
   2 F= -.65979791E+03 E0= -.65979791E+03  d E =-.659798E+03  mag=    -2.9998
   3 F= -.66031613E+03 E0= -.66031613E+03  d E =-.660316E+03  mag=    -3.0000
   4 F= -.66040577E+03 E0= -.66040577E+03  d E =-.660406E+03  mag=    -3.0002
   5 F= -.66047004E+03 E0= -.66047004E+03  d E =-.660470E+03  mag=    -3.0001
   6 F= -.66049609E+03 E0= -.66049609E+03  d E =-.660496E+03  mag=    -2.9998
   7 F= -.66052207E+03 E0= -.66052207E+03  d E =-.660522E+03  mag=    -2.9996
   8 F= -.66053628E+03 E0= -.66053628E+03  d E =-.660536E+03  mag=    -3.0000
   9 F= -.66054505E+03 E0= -.66054505E+03  d E =-.660545E+03  mag=    -3.0000
  10 F= -.66054940E+03 E0= -.66054940E+03  d E =-.660549E+03  mag=    -3.0000
  11 F= -.66055443E+03 E0= -.66055443E+03  d E =-.660554E+03  mag=    -2.9999
  12 F= -.66055766E+03 E0= -.66055766E+03  d E =-.660558E+03  mag=    -2.9999
  13 F= -.66055970E+03 E0= -.66055970E+03  d E =-.660560E+03  mag=    -2.9999
  14 F= -.66056199E+03 E0= -.66056199E+03  d E =-.660562E+03  mag=    -3.0000
  15 F= -.66056390E+03 E0= -.66056390E+03  d E =-.660564E+03  mag=    -3.0001
  16 F= -.66056627E+03 E0= -.66056627E+03  d E =-.660566E+03  mag=    -3.0000
  17 F= -.66056857E+03 E0= -.66056857E+03  d E =-.660569E+03  mag=    -3.0000
  18 F= -.66057121E+03 E0= -.66057121E+03  d E =-.660571E+03  mag=    -3.0000
  19 F= -.66057379E+03 E0= -.66057379E+03  d E =-.660574E+03  mag=    -3.0000
  20 F= -.66057041E+03 E0= -.66057041E+03  d E =-.660570E+03  mag=    -3.0000
  21 F= -.66057983E+03 E0= -.66057983E+03  d E =-.660580E+03  mag=    -3.0000
  22 F= -.66058181E+03 E0= -.66058181E+03  d E =-.660582E+03  mag=    -3.0000
  23 F= -.66058429E+03 E0= -.66058429E+03  d E =-.660584E+03  mag=    -3.0000
  24 F= -.66058567E+03 E0= -.66058567E+03  d E =-.660586E+03  mag=    -3.0000
   1 F= -.66058741E+03 E0= -.66058741E+03  d E =-.146826E-20  mag=    -3.0000

       N       E                     dE             d eps       ncg     rms          rms(c)
DAV:   1    -0.660628934186E+03   -0.66063E+03   -0.29917E+00   840   0.450E+00    0.228E+00
DAV:   2    -0.660618597992E+03    0.10336E-01   -0.16852E-01  1040   0.192E+00    0.130E+00
DAV:   3    -0.660595964833E+03    0.22633E-01   -0.31660E-02   944   0.629E-01    0.769E-01
DAV:   4    -0.660585344139E+03    0.10621E-01   -0.72611E-02   840   0.710E-01    0.269E-01
DAV:   5    -0.660587490288E+03   -0.21461E-02   -0.22030E-02   888   0.517E-01    0.317E-01
DAV:   6    -0.660587406253E+03    0.84035E-04   -0.12257E-03   864   0.267E-01
   1 F= -.66058741E+03 E0= -.66058741E+03  d E =-.146826E-20  mag=    -3.0000

  free  energy   TOTEN  =      -660.58740625 eV
  energy  without entropy=     -660.58740625  energy(sigma->0) =     -660.58740625
```

It has 1 hole more than the nominal charges would give. It started from PET-MAD's structure, with the bonds round one or two ions bent to hold the extra charge, slightly shaken. In 26 steps F fell by 4.22 eV, E0 ended at −660.5874 eV, and the largest force ended at 0.222 eV/Å. The cell's moment is −3.00 μB, against 0.00 without the defect. The relaxation and the second sampling of k took 41 min of wall time on 16 CPU cores.

Its atoms are H 1 to 33, N 34 to 49, Ni 50 to 64 and Br 65 to 80. These are the relaxed atoms nearest to the defect, and any others that moved far, with the moments that VASP found in their spheres.

| Atom | From the defect (Å) | Offset x, y, z (Å) | Moved (Å) | Moment (μB) |
|---|---|---|---|---|
| H9 (the defect's) | 0.00 | 0.00 0.00 0.00 | 1.16 | 0.00 |
| N37 | 1.02 | 0.38 −0.93 0.19 | 0.12 | 0.01 |
| H6 | 1.63 | −0.02 −1.55 −0.52 | 0.29 | 0.00 |
| H4 | 1.64 | −0.04 −1.24 1.07 | 0.07 | 0.00 |
| Ni51 | 2.56 | 2.38 −0.92 0.21 | 0.10 | 1.66 |
| H32 | 2.68 | −0.18 2.55 0.79 | 0.99 | 0.01 |
| Br69 | 2.68 | −1.73 1.15 −1.70 | 0.05 | −0.06 |
| H1 | 2.89 | 0.70 −0.54 −2.75 | 0.01 | 0.00 |
| Br67 | 2.97 | −1.75 1.11 2.13 | 0.07 | −0.05 |
| Br70 | 3.07 | 2.40 1.15 −1.53 | 0.06 | 0.11 |
| N42 | 3.21 | 0.42 3.17 0.22 | 0.11 | −0.60 |
| Br72 | 3.29 | 2.40 1.11 1.96 | 0.05 | 0.14 |
| H2 | 3.33 | 0.70 −0.50 3.22 | 0.06 | 0.00 |
| H3 | 3.64 | −3.36 −1.27 −0.60 | 0.01 | 0.00 |
| H22 | 3.76 | −0.18 3.74 −0.39 | 0.34 | 0.01 |

VASP's levels round the last filled one were these, in eV.

```
 spin component 1
 k-point     1 :       0.2300   -0.2300    0.2500
  band No.  band energies     occupation
    181       1.1004      1.00000
    182       1.3442      1.00000
    183       1.5463      1.00000
    184       1.6526      1.00000
    185       1.7413      1.00000
    186       1.7697      1.00000
    187       2.5814      0.00000
    188       3.9065      0.00000
    189       3.9667      0.00000
    190       4.0593      0.00000
    191       4.1337      0.00000
    192       4.1640      0.00000
 spin component 2
 k-point     1 :       0.2300   -0.2300    0.2500
  band No.  band energies     occupation
    184       1.4703      1.00000
    185       1.5723      1.00000
    186       1.6724      1.00000
    187       1.7373      1.00000
    188       1.7669      1.00000
    189       1.7948      1.00000
    190       3.7443      0.00000
    191       3.9328      0.00000
    192       3.9803      0.00000
    193       4.1365      0.00000
    194       4.1760      0.00000
    195       4.2267      0.00000
```

The mean potential at the atoms differs from the perfect cell's so that +0.208 eV is added to each, and the perfect cell's highest filled level, 1.890 eV, is taken away. The shares are from VASP's projections on the atoms.

| Spin | Band | Level (eV) | Filling | Atoms spanned | Largest shares |
|---|---|---|---|---|---|
| up | 186 | 0.09 | 1.00 | 16.9 | Ni54 12%, N36 10%, Ni57 8% |
| up | 187 | 0.90 | 0.00 | 1.9 | N42 72%, Ni64 9%, Br70 5% |
| down | 189 | 0.11 | 1.00 | 21.4 | Ni63 9%, Ni55 9%, N49 6% |
| down | 190 | 2.06 | 0.00 | 1.5 | Ni64 81%, Ni62 5%, Ni51 3% |

E_defect − E_perfect = −660.5874 − (−668.4000) = 7.813 eV.

With the second sampling of k the same atoms gave this.

```
   1 F= -.66070490E+03 E0= -.66070490E+03  d E =-.775814E-19  mag=    -0.9997
```

There the difference is −660.7049 − (−668.3946) = 7.690 eV. The error bar is √(0.123² + 0.006²), which is rounded to 0.12 eV.

Against the pure elements, with E_F = 0, E_f = 7.813 + (−10.351) − (−3.410) = 0.87 ± 0.12 eV. It becomes 0.87 + (0.03) − (−0.66) = 1.56 eV when fixed by the rival phases.

##### Charge −1

VASP printed this energy after each step of the relaxation, in eV, and then these last iterations.

```
   1 F= -.65494167E+03 E0= -.65494167E+03  d E =-.823038E-24  mag=    -1.9998
   1 F= -.65642415E+03 E0= -.65642415E+03  d E =-.656424E+03  mag=    -1.9990
   2 F= -.65744856E+03 E0= -.65744856E+03  d E =-.657449E+03  mag=    -2.0008
   3 F= -.65666700E+03 E0= -.65666700E+03  d E =-.656667E+03  mag=    -1.9999
   4 F= -.65762386E+03 E0= -.65762386E+03  d E =-.657624E+03  mag=    -1.9999
   5 F= -.65757905E+03 E0= -.65757905E+03  d E =-.657579E+03  mag=    -2.0000
   6 F= -.65772402E+03 E0= -.65772402E+03  d E =-.657724E+03  mag=    -1.9994
   7 F= -.65767129E+03 E0= -.65767129E+03  d E =-.657671E+03  mag=    -2.0004
   8 F= -.65779340E+03 E0= -.65779340E+03  d E =-.657793E+03  mag=    -2.0000
   9 F= -.65784089E+03 E0= -.65784089E+03  d E =-.657841E+03  mag=    -2.0001
  10 F= -.65787345E+03 E0= -.65787345E+03  d E =-.657873E+03  mag=    -2.0002
  11 F= -.65790196E+03 E0= -.65790196E+03  d E =-.657902E+03  mag=    -1.9999
  12 F= -.65791811E+03 E0= -.65791811E+03  d E =-.657918E+03  mag=    -2.0005
  13 F= -.65792556E+03 E0= -.65792556E+03  d E =-.657926E+03  mag=    -2.0000
  14 F= -.65793140E+03 E0= -.65793140E+03  d E =-.657931E+03  mag=    -2.0000
  15 F= -.65793241E+03 E0= -.65793241E+03  d E =-.657932E+03  mag=    -2.0002
  16 F= -.65793343E+03 E0= -.65793343E+03  d E =-.657933E+03  mag=    -2.0001
  17 F= -.65793357E+03 E0= -.65793357E+03  d E =-.657934E+03  mag=    -1.9997
   1 F= -.65793409E+03 E0= -.65793409E+03  d E =-.307611E-20  mag=    -2.0000

       N       E                     dE             d eps       ncg     rms          rms(c)
DAV:   1    -0.657948367518E+03   -0.65795E+03   -0.70507E-01   820   0.202E+00    0.130E+00
DAV:   2    -0.657943921177E+03    0.44463E-02   -0.41198E-02   884   0.751E-01    0.682E-01
DAV:   3    -0.657936535944E+03    0.73852E-02   -0.10464E-02   836   0.271E-01    0.360E-01
DAV:   4    -0.657933689832E+03    0.28461E-02   -0.18074E-02   864   0.312E-01    0.115E-01
DAV:   5    -0.657934093669E+03   -0.40384E-03   -0.43795E-03   840   0.174E-01    0.160E-01
DAV:   6    -0.657934092922E+03    0.74766E-06   -0.19588E-04   456   0.826E-02
   1 F= -.65793409E+03 E0= -.65793409E+03  d E =-.307611E-20  mag=    -2.0000

  free  energy   TOTEN  =      -657.93409292 eV
  energy  without entropy=     -657.93409292  energy(sigma->0) =     -657.93409292
```

At this charge every ion could keep its nominal one. It started from the perfect crystal's positions, slightly shaken. In 19 steps F fell by 2.99 eV, E0 ended at −657.9341 eV, and the largest force ended at 0.031 eV/Å. The cell's moment is −2.00 μB, against 0.00 without the defect. The relaxation and the second sampling of k took 28 min of wall time on 16 CPU cores.

Its atoms are H 1 to 33, N 34 to 49, Ni 50 to 64 and Br 65 to 80. These are the relaxed atoms nearest to the defect, and any others that moved far, with the moments that VASP found in their spheres.

| Atom | From the defect (Å) | Offset x, y, z (Å) | Moved (Å) | Moment (μB) |
|---|---|---|---|---|
| H9 (the defect's) | 0.00 | 0.00 0.00 0.00 | 0.66 | 0.00 |
| N37 | 1.04 | 0.16 −1.02 −0.01 | 0.25 | 0.02 |
| H6 | 1.65 | −0.32 −1.39 −0.83 | 0.34 | 0.00 |
| H4 | 1.66 | −0.34 −1.42 0.79 | 0.31 | 0.00 |
| N42 | 2.37 | 0.19 2.36 0.00 | 0.25 | 0.00 |
| Ni51 | 2.50 | 2.14 −1.30 −0.01 | 0.19 | 1.66 |
| H22 | 2.91 | −0.29 2.78 −0.80 | 0.27 | 0.00 |
| H32 | 2.91 | −0.29 2.78 0.79 | 0.27 | 0.00 |
| Br67 | 2.92 | −2.07 0.66 1.96 | 0.14 | −0.06 |
| Br69 | 2.94 | −2.07 0.66 −1.98 | 0.14 | −0.06 |
| Br72 | 2.98 | 2.28 0.61 1.81 | 0.20 | 0.13 |
| Br70 | 2.99 | 2.28 0.61 −1.83 | 0.19 | 0.13 |
| H2 | 3.17 | 0.45 −0.98 2.98 | 0.04 | 0.00 |
| H1 | 3.19 | 0.45 −0.98 −3.00 | 0.05 | 0.00 |

VASP's levels round the last filled one were these, in eV.

```
 spin component 1
 k-point     1 :       0.2300   -0.2300    0.2500
  band No.  band energies     occupation
    182       1.4343      1.00000
    183       1.5029      1.00000
    184       1.5728      1.00000
    185       1.6605      1.00000
    186       1.7849      1.00000
    187       2.5678      1.00000
    188       3.8272      0.00000
    189       3.8842      0.00000
    190       3.9823      0.00000
    191       4.0472      0.00000
    192       4.0799      0.00000
    193       4.1288      0.00000
 spin component 2
 k-point     1 :       0.2300   -0.2300    0.2500
  band No.  band energies     occupation
    184       1.4999      1.00000
    185       1.6070      1.00000
    186       1.6785      1.00000
    187       1.7069      1.00000
    188       1.7544      1.00000
    189       2.5265      1.00000
    190       3.8066      0.00000
    191       3.9443      0.00000
    192       4.0184      0.00000
    193       4.0403      0.00000
    194       4.0985      0.00000
    195       4.2483      0.00000
```

The mean potential at the atoms differs from the perfect cell's so that +0.175 eV is added to each, and the perfect cell's highest filled level, 1.890 eV, is taken away. The shares are from VASP's projections on the atoms.

| Spin | Band | Level (eV) | Filling | Atoms spanned | Largest shares |
|---|---|---|---|---|---|
| up | 187 | 0.85 | 1.00 | 2.5 | N42 60%, Ni64 17%, Br73 3% |
| up | 188 | 2.11 | 0.00 | 7.3 | Ni53 19%, Ni61 18%, Ni58 16% |
| down | 189 | 0.81 | 1.00 | 2.5 | N42 60%, Ni64 17% |
| down | 190 | 2.09 | 0.00 | 4.3 | Ni56 30%, Ni59 29%, Ni57 21% |

VASP's potentials at the atoms were these, in eV.

```
       1 -38.1906       2 -38.1865       3 -38.2470       4 -39.0860       5 -38.2572
       6 -39.0964       7 -38.1557       8 -38.2482       9 -38.3175      10 -38.0884
      11 -38.0858      12 -38.1823      13 -38.1548      14 -38.1557      15 -38.1575
      16 -38.2547      17 -38.1828      18 -38.2169      19 -38.2161      20 -38.1780
      21 -38.2367      22 -36.9992      23 -38.2360      24 -38.0987      25 -38.1757
      26 -38.2044      27 -38.2055      28 -38.1001      29 -38.1879      30 -38.1017
      31 -38.1887      32 -37.0077      33 -38.1038      34 -68.4923      35 -68.4382
      36 -68.4903      37 -69.8024      38 -68.3713      39 -68.2719      40 -68.4222
      41 -68.4114      42 -66.8659      43 -68.4333      44 -68.4146      45 -68.4787
      46 -68.3713      47 -68.4569      48 -68.4192      49 -68.4145      50 -94.9323
      51 -95.0039      52 -94.8270      53 -94.9318      54 -94.8706      55 -94.8713
      56 -94.9852      57 -94.9386      58 -94.9334      59 -94.9718      60 -94.8264
      61 -94.9277      62 -94.7511      63 -94.8702      64 -94.4682      65 -68.1850
      66 -67.9231      67 -67.7156      68 -67.9212      69 -67.7172      70 -67.5537
      71 -68.1859      72 -67.5569      73 -68.1060      74 -67.8823      75 -68.1788
      76 -67.8811      77 -68.1786      78 -67.9376      79 -68.1010      80 -67.9331
```

The point-charge model gives +0.285 eV for the images. Beyond 5.53 Å the 18 far atoms' potentials differ from the model's by +0.123 V, with a scatter of 0.033 V. So E_corr = 0.285 − (−1)(0.123) = +0.408 eV.

E_defect − E_perfect = −657.9341 − (−668.4000) = 10.466 eV.

With the second sampling of k the same atoms gave this.

```
   1 F= -.65792935E+03 E0= -.65792935E+03  d E =-.563752E-13  mag=    -2.0002
```

There the difference is −657.9293 − (−668.3946) = 10.465 eV. The error bar is √(0.001² + 0.033² + 0.001²), which is rounded to 0.03 eV.

Against the pure elements, with E_F = 0, E_f = 10.466 + (0.408) + (−10.351) − (−3.410) + (−1)(2.018) = 1.92 ± 0.03 eV. It becomes 1.92 + (0.03) − (−0.66) = 2.61 eV when fixed by the rival phases.

##### Its transition levels

Its lowest states cross where E_F = (1.92 − (0.87))/1 = 1.04 eV, from 0 to −1.

#### The Br vacancy, on site Br2

##### Charge +1

VASP printed this energy after each step of the relaxation, in eV, and then these last iterations.

```
   1 F= -.65516897E+03 E0= -.65516897E+03  d E =-.438585E-17  mag=     0.0000
   1 F= -.65556516E+03 E0= -.65556516E+03  d E =-.655565E+03  mag=     0.0000
   2 F= -.65567922E+03 E0= -.65567922E+03  d E =-.655679E+03  mag=     0.0000
   3 F= -.65567698E+03 E0= -.65567698E+03  d E =-.655677E+03  mag=     0.0000
   4 F= -.65569285E+03 E0= -.65569285E+03  d E =-.655693E+03  mag=     0.0000
   5 F= -.65569356E+03 E0= -.65569356E+03  d E =-.655694E+03  mag=     0.0000
   6 F= -.65569563E+03 E0= -.65569563E+03  d E =-.655696E+03  mag=     0.0000
   7 F= -.65569562E+03 E0= -.65569562E+03  d E =-.655696E+03  mag=     0.0000
   8 F= -.65569677E+03 E0= -.65569677E+03  d E =-.655697E+03  mag=     0.0000
   9 F= -.65569694E+03 E0= -.65569694E+03  d E =-.655697E+03  mag=     0.0000
   1 F= -.65569796E+03 E0= -.65569796E+03  d E =-.164499E-14  mag=     0.0000

       N       E                     dE             d eps       ncg     rms          rms(c)
DAV:   1    -0.655725307822E+03   -0.65573E+03   -0.11574E+00   800   0.264E+00    0.179E+00
DAV:   2    -0.655717529936E+03    0.77779E-02   -0.85628E-02   840   0.102E+00    0.925E-01
DAV:   3    -0.655702977483E+03    0.14552E-01   -0.19500E-02   808   0.412E-01    0.497E-01
DAV:   4    -0.655696699172E+03    0.62783E-02   -0.41690E-02   840   0.507E-01    0.144E-01
DAV:   5    -0.655698029854E+03   -0.13307E-02   -0.13652E-02   928   0.345E-01    0.232E-01
DAV:   6    -0.655697956036E+03    0.73818E-04   -0.37844E-04   520   0.106E-01
   1 F= -.65569796E+03 E0= -.65569796E+03  d E =-.164499E-14  mag=     0.0000

  free  energy   TOTEN  =      -655.69795604 eV
  energy  without entropy=     -655.69795604  energy(sigma->0) =     -655.69795604
```

At this charge every ion could keep its nominal one. It started from the perfect crystal's positions, slightly shaken. In 11 steps F fell by 0.53 eV, E0 ended at −655.6980 eV, and the largest force ended at 0.032 eV/Å. The cell's moment is 0.00 μB, against 0.00 without the defect. The relaxation and the second sampling of k took 17 min of wall time on 16 CPU cores.

Its atoms are H 1 to 32, N 33 to 48, Ni 49 to 64 and Br 65 to 79. These are the relaxed atoms nearest to the defect, and any others that moved far, with the moments that VASP found in their spheres.

| Atom | From the defect (Å) | Offset x, y, z (Å) | Moved (Å) | Moment (μB) |
|---|---|---|---|---|
| H9 | 2.62 | −1.67 −1.66 −1.15 | 0.03 | 0.00 |
| H15 | 2.62 | 1.66 −1.66 −1.15 | 0.02 | 0.00 |
| H4 | 2.62 | 1.66 1.66 −1.15 | 0.03 | 0.00 |
| H8 | 2.62 | −1.67 1.67 −1.15 | 0.03 | 0.00 |
| Ni58 | 2.90 | 2.26 0.00 1.82 | 0.12 | −1.68 |
| Ni63 | 2.90 | 0.00 −2.26 1.82 | 0.12 | −1.68 |
| Ni60 | 2.91 | 0.00 2.26 1.83 | 0.12 | −1.68 |
| Ni61 | 2.91 | −2.26 0.00 1.82 | 0.13 | −1.68 |
| N45 | 3.22 | −1.93 1.93 1.71 | 0.07 | −0.03 |
| N48 | 3.22 | −1.93 −1.93 1.71 | 0.07 | −0.03 |
| N42 | 3.22 | 1.93 1.93 1.72 | 0.07 | −0.03 |
| N47 | 3.22 | 1.93 −1.93 1.72 | 0.07 | −0.03 |
| Br75 | 3.41 | 0.00 0.00 3.41 | 0.15 | −0.17 |
| H13 | 3.50 | −2.39 2.39 0.92 | 0.06 | 0.00 |

VASP's levels round the last filled one were these, in eV.

```
 spin component 1
 k-point     1 :       0.2300   -0.2300    0.2500
  band No.  band energies     occupation
    183       1.3955      1.00000
    184       1.5316      1.00000
    185       1.6395      1.00000
    186       1.6766      1.00000
    187       1.7161      1.00000
    188       1.7406      1.00000
    189       3.1016      0.00000
    190       3.6468      0.00000
    191       3.6727      0.00000
    192       3.7092      0.00000
    193       3.9605      0.00000
    194       4.0100      0.00000
 spin component 2
 k-point     1 :       0.2300   -0.2300    0.2500
  band No.  band energies     occupation
    183       1.2173      1.00000
    184       1.2548      1.00000
    185       1.4955      1.00000
    186       1.6739      1.00000
    187       1.7007      1.00000
    188       1.7589      1.00000
    189       3.8959      0.00000
    190       3.9504      0.00000
    191       4.0574      0.00000
    192       4.1309      0.00000
    193       4.1577      0.00000
    194       4.1669      0.00000
```

The mean potential at the atoms differs from the perfect cell's so that +0.182 eV is added to each, and the perfect cell's highest filled level, 1.890 eV, is taken away. The shares are from VASP's projections on the atoms.

| Spin | Band | Level (eV) | Filling | Atoms spanned | Largest shares |
|---|---|---|---|---|---|
| up | 188 | 0.03 | 1.00 | 27.7 | N41 7%, N43 6%, Ni49 5% |
| up | 189 | 1.39 | 0.00 | 5.2 | Ni58 22%, Ni63 22%, Ni60 22% |
| up | 190 | 1.94 | 0.00 | 4.6 | Ni60 25%, Ni63 23%, Ni61 23% |
| up | 191 | 1.97 | 0.00 | 5 | Ni61 23%, Ni58 22%, Ni60 22% |
| up | 192 | 2.00 | 0.00 | 5.7 | Ni58 22%, Ni61 21%, Ni63 21% |
| down | 188 | 0.05 | 1.00 | 17.6 | N39 9%, N37 9%, Ni50 9% |
| down | 189 | 2.19 | 0.00 | 8.7 | Ni57 13%, Ni54 13%, Ni62 12% |

VASP's potentials at the atoms were these, in eV.

```
       1 -37.9758       2 -38.2284       3 -38.1014       4 -38.2815       5 -38.1054
       6 -38.1012       7 -37.9860       8 -38.2858       9 -38.2766      10 -38.0957
      11 -38.2343      12 -37.9774      13 -38.2416      14 -38.2308      15 -38.2892
      16 -37.9823      17 -38.2773      18 -37.9798      19 -38.0703      20 -38.0069
      21 -38.0666      22 -38.0618      23 -38.2832      24 -38.0155      25 -38.0116
      26 -38.0600      27 -37.9865      28 -38.2739      29 -37.9862      30 -37.9803
      31 -38.0159      32 -38.2821      33 -68.4588      34 -68.2693      35 -68.4540
      36 -68.4509      37 -68.2826      38 -68.4556      39 -68.2885      40 -68.2807
      41 -68.3284      42 -68.6136      43 -68.3260      44 -68.3087      45 -68.6240
      46 -68.3131      47 -68.6296      48 -68.6147      49 -94.8506      50 -94.7995
      51 -94.8526      52 -94.8021      53 -94.8006      54 -94.8510      55 -94.8005
      56 -94.8523      57 -94.8507      58 -95.1627      59 -94.8489      60 -95.1660
      61 -95.1612      62 -94.8522      63 -95.1652      64 -94.8489      65 -68.1542
      66 -68.1510      67 -67.8231      68 -68.1903      69 -67.7812      70 -68.1974
      71 -67.8205      72 -68.1539      73 -67.7643      74 -68.1570      75 -68.0977
      76 -68.1964      77 -67.7804      78 -68.1862      79 -67.8216
```

The point-charge model gives +0.285 eV for the images. Beyond 5.53 Å the 29 far atoms' potentials differ from the model's by +0.169 V, with a scatter of 0.025 V. So E_corr = 0.285 − (+1)(0.169) = +0.116 eV.

E_defect − E_perfect = −655.6980 − (−668.4000) = 12.702 eV.

With the second sampling of k the same atoms gave this.

```
   1 F= -.65569126E+03 E0= -.65569126E+03  d E =-.441785E-12  mag=     0.0000
```

There the difference is −655.6913 − (−668.3946) = 12.703 eV. The error bar is √(0.001² + 0.025² + 0.001²), which is rounded to 0.03 eV.

Against the pure elements, with E_F = 0, E_f = 12.702 + (0.116) + (−13.063) + (+1)(2.018) = 1.77 ± 0.03 eV. It becomes 1.77 + (−1.35) = 0.42 eV when fixed by the rival phases.

##### Charge 0

VASP printed this energy after each step of the relaxation, in eV, and then these last iterations.

```
   1 F= -.64551988E+03 E0= -.64551988E+03  d E =-.154428E-25  mag=     1.0004
   1 F= -.65012815E+03 E0= -.65012815E+03  d E =-.650128E+03  mag=     1.0000
   2 F= -.65211518E+03 E0= -.65211518E+03  d E =-.652115E+03  mag=     1.0000
   3 F= -.65250174E+03 E0= -.65250174E+03  d E =-.652502E+03  mag=     1.0000
   4 F= -.65267044E+03 E0= -.65267044E+03  d E =-.652670E+03  mag=     1.0000
   5 F= -.65267309E+03 E0= -.65267309E+03  d E =-.652673E+03  mag=     1.0000
   6 F= -.65269468E+03 E0= -.65269468E+03  d E =-.652695E+03  mag=     1.0000
   7 F= -.65269636E+03 E0= -.65269636E+03  d E =-.652696E+03  mag=     1.0000
   8 F= -.65270116E+03 E0= -.65270116E+03  d E =-.652701E+03  mag=     1.0000
   9 F= -.65270242E+03 E0= -.65270242E+03  d E =-.652702E+03  mag=     1.0000
  10 F= -.65270495E+03 E0= -.65270495E+03  d E =-.652705E+03  mag=     1.0000
  11 F= -.65270588E+03 E0= -.65270588E+03  d E =-.652706E+03  mag=     1.0000
  12 F= -.65270657E+03 E0= -.65270657E+03  d E =-.652707E+03  mag=     1.0000
  13 F= -.65270690E+03 E0= -.65270690E+03  d E =-.652707E+03  mag=     1.0000
   1 F= -.65270733E+03 E0= -.65270733E+03  d E =-.186216E-14  mag=     1.0000

       N       E                     dE             d eps       ncg     rms          rms(c)
...
DAV:   2    -0.652729200362E+03    0.84610E-02   -0.12185E-01  1024   0.168E+00    0.987E-01
DAV:   3    -0.652713885775E+03    0.15315E-01   -0.18538E-02  1000   0.572E-01    0.595E-01
DAV:   4    -0.652705353771E+03    0.85320E-02   -0.54604E-02   848   0.669E-01    0.204E-01
DAV:   5    -0.652707643055E+03   -0.22893E-02   -0.23542E-02   968   0.577E-01    0.294E-01
DAV:   6    -0.652707470937E+03    0.17212E-03   -0.79408E-04   704   0.233E-01    0.204E-01
DAV:   7    -0.652707333160E+03    0.13778E-03   -0.43588E-04   560   0.912E-02
   1 F= -.65270733E+03 E0= -.65270733E+03  d E =-.186216E-14  mag=     1.0000

  free  energy   TOTEN  =      -652.70733316 eV
  energy  without entropy=     -652.70733316  energy(sigma->0) =     -652.70733316
```

It has 1 electron more than the nominal charges would give. It started from PET-MAD's structure, with the bonds round one or two ions bent to hold the extra charge, slightly shaken. In 15 steps F fell by 7.19 eV, E0 ended at −652.7073 eV, and the largest force ended at 0.034 eV/Å. The cell's moment is 1.00 μB, against 0.00 without the defect. The relaxation and the second sampling of k took 32 min of wall time on 16 CPU cores.

Its atoms are H 1 to 32, N 33 to 48, Ni 49 to 64 and Br 65 to 79. These are the relaxed atoms nearest to the defect, and any others that moved far, with the moments that VASP found in their spheres.

| Atom | From the defect (Å) | Offset x, y, z (Å) | Moved (Å) | Moment (μB) |
|---|---|---|---|---|
| H9 | 2.57 | −1.67 −1.66 −1.03 | 0.06 | 0.00 |
| H4 | 2.57 | 1.67 1.67 −1.03 | 0.05 | 0.00 |
| H15 | 2.57 | 1.67 −1.66 −1.03 | 0.05 | 0.00 |
| H8 | 2.57 | −1.67 1.67 −1.04 | 0.05 | 0.00 |
| Ni60 | 2.84 | 0.00 2.13 1.88 | 0.02 | −1.56 |
| Ni63 | 2.84 | 0.00 −2.13 1.88 | 0.02 | −1.56 |
| Ni58 | 2.84 | 2.13 0.00 1.88 | 0.02 | −1.56 |
| Ni61 | 2.84 | −2.13 0.00 1.88 | 0.01 | −1.56 |
| N42 | 3.26 | 1.92 1.92 1.82 | 0.07 | −0.02 |
| N48 | 3.27 | −1.92 −1.92 1.82 | 0.06 | −0.02 |
| N45 | 3.27 | −1.92 1.92 1.82 | 0.06 | −0.02 |
| N47 | 3.27 | 1.92 −1.92 1.82 | 0.06 | −0.02 |
| N38 | 3.49 | −2.10 −2.09 −1.85 | 0.04 | 0.04 |
| N33 | 3.50 | 2.10 −2.10 −1.85 | 0.04 | 0.04 |

VASP's levels round the last filled one were these, in eV.

```
 spin component 1
 k-point     1 :       0.2300   -0.2300    0.2500
  band No.  band energies     occupation
    184       1.4767      1.00000
    185       1.5965      1.00000
    186       1.6244      1.00000
    187       1.6888      1.00000
    188       1.6944      1.00000
    189       2.7805      1.00000
    190       3.7774      0.00000
    191       3.7880      0.00000
    192       3.9091      0.00000
    193       4.0248      0.00000
    194       4.0773      0.00000
    195       4.1116      0.00000
 spin component 2
 k-point     1 :       0.2300   -0.2300    0.2500
  band No.  band energies     occupation
    183       1.3973      1.00000
    184       1.5154      1.00000
    185       1.6101      1.00000
    186       1.6570      1.00000
    187       1.7601      1.00000
    188       1.8399      1.00000
    189       3.8290      0.00000
    190       3.8824      0.00000
    191       3.9829      0.00000
    192       4.0729      0.00000
    193       4.0925      0.00000
    194       4.1017      0.00000
```

The mean potential at the atoms differs from the perfect cell's so that +0.187 eV is added to each, and the perfect cell's highest filled level, 1.890 eV, is taken away. The shares are from VASP's projections on the atoms.

| Spin | Band | Level (eV) | Filling | Atoms spanned | Largest shares |
|---|---|---|---|---|---|
| up | 189 | 1.08 | 1.00 | 5.4 | Ni63 22%, Ni60 22%, Ni58 22% |
| up | 190 | 2.07 | 0.00 | 4.4 | Ni60 32%, Ni63 32%, Ni61 11% |
| down | 188 | 0.14 | 1.00 | 17.7 | Ni58 9%, Ni63 9%, Ni61 9% |
| down | 189 | 2.13 | 0.00 | 8.7 | Ni49 13%, Ni54 13%, Ni57 13% |

E_defect − E_perfect = −652.7073 − (−668.4000) = 15.693 eV.

With the second sampling of k the same atoms gave this.

```
   1 F= -.65269963E+03 E0= -.65269963E+03  d E =-.100851E-14  mag=     1.0000
```

There the difference is −652.6996 − (−668.3946) = 15.695 eV. The error bar is √(0.002² + 0.001²), which is rounded to 0.01 eV.

Against the pure elements, with E_F = 0, E_f = 15.693 + (−13.063) = 2.63 ± 0.01 eV. It becomes 2.63 + (−1.35) = 1.28 eV when fixed by the rival phases.

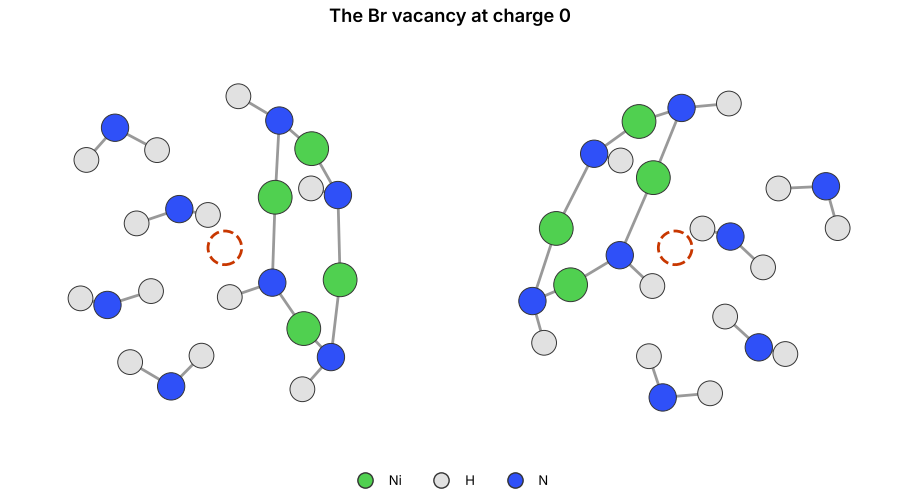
The relaxed atoms within 3.6 Å of the Br vacancy at charge 0, in two views. The dashed ring is the site that was emptied. No atom here has moved over 0.1 Å.

##### Charge −1

VASP printed this energy after each step of the relaxation, in eV, and then these last iterations.

```
   1 F= -.64775745E+03 E0= -.64775005E+03  d E =-.147902E-01  mag=     1.3880
   1 F= -.64873518E+03 E0= -.64872826E+03  d E =-.648735E+03  mag=     1.3592
   2 F= -.64888660E+03 E0= -.64887942E+03  d E =-.648887E+03  mag=     1.3764
   3 F= -.64892017E+03 E0= -.64891403E+03  d E =-.648920E+03  mag=     1.5238
   4 F= -.64895519E+03 E0= -.64895037E+03  d E =-.648955E+03  mag=     1.6898
   5 F= -.64899968E+03 E0= -.64899954E+03  d E =-.649000E+03  mag=     2.0132
   6 F= -.64885215E+03 E0= -.64885215E+03  d E =-.648852E+03  mag=     2.0010
   7 F= -.64905001E+03 E0= -.64905001E+03  d E =-.649050E+03  mag=     2.0006
   8 F= -.64905845E+03 E0= -.64905845E+03  d E =-.649058E+03  mag=     1.9997
   9 F= -.64908967E+03 E0= -.64908967E+03  d E =-.649090E+03  mag=     2.0000
  10 F= -.64909482E+03 E0= -.64909482E+03  d E =-.649095E+03  mag=     2.0000
  11 F= -.64910078E+03 E0= -.64910078E+03  d E =-.649101E+03  mag=     2.0001
  12 F= -.64910327E+03 E0= -.64910327E+03  d E =-.649103E+03  mag=     2.0001
  13 F= -.64910548E+03 E0= -.64910548E+03  d E =-.649105E+03  mag=     2.0003
  14 F= -.64910689E+03 E0= -.64910689E+03  d E =-.649107E+03  mag=     2.0000
  15 F= -.64910792E+03 E0= -.64910792E+03  d E =-.649108E+03  mag=     1.9996
  16 F= -.64910868E+03 E0= -.64910868E+03  d E =-.649109E+03  mag=     2.0001
   1 F= -.64910911E+03 E0= -.64910911E+03  d E =-.143159E-26  mag=     2.0000

       N       E                     dE             d eps       ncg     rms          rms(c)
DAV:   1    -0.649140848435E+03   -0.64914E+03   -0.20025E+00   816   0.382E+00    0.177E+00
DAV:   2    -0.649131398696E+03    0.94497E-02   -0.10876E-01   996   0.152E+00    0.105E+00
DAV:   3    -0.649115557444E+03    0.15841E-01   -0.18955E-02  1024   0.555E-01    0.628E-01
DAV:   4    -0.649107841184E+03    0.77163E-02   -0.41933E-02   936   0.602E-01    0.217E-01
DAV:   5    -0.649109171273E+03   -0.13301E-02   -0.13383E-02   984   0.412E-01    0.240E-01
DAV:   6    -0.649109111311E+03    0.59961E-04   -0.48903E-04   572   0.163E-01
   1 F= -.64910911E+03 E0= -.64910911E+03  d E =-.143159E-26  mag=     2.0000

  free  energy   TOTEN  =      -649.10911131 eV
  energy  without entropy=     -649.10911131  energy(sigma->0) =     -649.10911131
```

It has 2 electrons more than the nominal charges would give. It started from the perfect crystal's positions, with the bonds round one or two ions bent to hold the extra charge, slightly shaken. In 18 steps F fell by 1.35 eV, E0 ended at −649.1091 eV, and the largest force ended at 0.031 eV/Å. The cell's moment is 2.00 μB, against 0.00 without the defect. The relaxation and the second sampling of k took 41 min of wall time on 16 CPU cores.

Its atoms are H 1 to 32, N 33 to 48, Ni 49 to 64 and Br 65 to 79. These are the relaxed atoms nearest to the defect, and any others that moved far, with the moments that VASP found in their spheres.

| Atom | From the defect (Å) | Offset x, y, z (Å) | Moved (Å) | Moment (μB) |
|---|---|---|---|---|
| H4 | 2.57 | 1.64 1.64 −1.11 | 0.08 | 0.00 |
| H9 | 2.58 | −1.65 −1.64 −1.11 | 0.08 | 0.00 |
| Ni63 | 2.61 | 0.15 −2.02 1.65 | 0.24 | −1.38 |
| Ni61 | 2.61 | −2.02 0.15 1.65 | 0.24 | −1.38 |
| Ni58 | 2.61 | 2.02 −0.15 1.65 | 0.23 | −1.38 |
| Ni60 | 2.62 | −0.15 2.03 1.66 | 0.23 | −1.38 |
| H8 | 2.64 | −1.71 1.72 −1.04 | 0.16 | 0.00 |
| H15 | 2.64 | 1.72 −1.71 −1.05 | 0.15 | 0.00 |
| N48 | 2.93 | −1.76 −1.76 1.53 | 0.35 | 0.00 |
| N42 | 2.93 | 1.76 1.77 1.54 | 0.35 | 0.00 |
| H14 | 3.25 | −2.24 −2.23 0.76 | 0.31 | 0.00 |
| H2 | 3.25 | 2.23 2.24 0.77 | 0.30 | 0.00 |
| N47 | 3.41 | 2.04 −2.04 1.81 | 0.14 | −0.02 |
| N45 | 3.42 | −2.05 2.05 1.82 | 0.15 | −0.02 |
| H13 | 3.81 | −2.57 2.57 1.13 | 0.30 | 0.00 |
| H28 | 3.89 | −2.19 −2.19 2.36 | 0.36 | 0.00 |
| H17 | 3.90 | 2.19 2.19 2.36 | 0.36 | 0.00 |

VASP's levels round the last filled one were these, in eV.

```
 spin component 1
 k-point     1 :       0.2300   -0.2300    0.2500
  band No.  band energies     occupation
    185       1.6224      1.00000
    186       1.6472      1.00000
    187       1.7239      1.00000
    188       1.9962      1.00000
    189       2.5676      1.00000
    190       3.1937      1.00000
    191       3.7589      0.00000
    192       3.9668      0.00000
    193       4.0031      0.00000
    194       4.0206      0.00000
    195       4.2090      0.00000
    196       4.2645      0.00000
 spin component 2
 k-point     1 :       0.2300   -0.2300    0.2500
  band No.  band energies     occupation
    183       1.4290      1.00000
    184       1.5099      1.00000
    185       1.5908      1.00000
    186       2.0642      1.00000
    187       2.1049      1.00000
    188       2.1819      1.00000
    189       3.7498      0.00000
    190       3.8398      0.00000
    191       3.9103      0.00000
    192       3.9876      0.00000
    193       4.0366      0.00000
    194       4.0589      0.00000
```

The mean potential at the atoms differs from the perfect cell's so that +0.182 eV is added to each, and the perfect cell's highest filled level, 1.890 eV, is taken away. The shares are from VASP's projections on the atoms.

| Spin | Band | Level (eV) | Filling | Atoms spanned | Largest shares |
|---|---|---|---|---|---|
| up | 188 | 0.29 | 1.00 | 6.5 | Ni61 19%, Ni63 19%, Ni58 19% |
| up | 189 | 0.86 | 1.00 | 5.1 | Ni58 22%, Ni61 22%, Ni63 22% |
| up | 190 | 1.49 | 1.00 | 4.6 | Ni61 23%, Ni60 23%, Ni63 23% |
| up | 191 | 2.05 | 0.00 | 4.5 | Ni55 24%, Ni53 24%, Ni50 23% |
| down | 186 | 0.36 | 1.00 | 9.9 | Ni61 15%, Ni63 14%, Ni58 14% |
| down | 187 | 0.40 | 1.00 | 12.6 | Ni63 13%, Ni60 13%, Ni58 12% |
| down | 188 | 0.47 | 1.00 | 11.1 | Ni61 13%, Ni60 13%, Ni58 13% |
| down | 189 | 2.04 | 0.00 | 5.4 | Ni62 22%, Ni49 22%, Ni64 21% |

VASP's potentials at the atoms were these, in eV.

```
       1 -38.3092       2 -38.1210       3 -38.2657       4 -38.4090       5 -38.2647
       6 -38.3257       7 -38.2779       8 -38.2863       9 -38.4142      10 -38.3245
      11 -38.1201      12 -38.3197      13 -38.1245      14 -38.1222      15 -38.2911
      16 -38.2814      17 -38.1180      18 -38.3041      19 -38.2487      20 -38.2011
      21 -38.2473      22 -38.1551      23 -38.1807      24 -38.2740      25 -38.1907
      26 -38.1568      27 -38.3047      28 -38.1257      29 -38.2978      30 -38.3064
      31 -38.2709      32 -38.1750      33 -68.5215      34 -68.5418      35 -68.5296
      36 -68.5848      37 -68.5372      38 -68.5906      39 -68.5321      40 -68.5398
      41 -68.5110      42 -68.3079      43 -68.5201      44 -68.4264      45 -68.3916
      46 -68.4260      47 -68.3878      48 -68.3026      49 -94.9947      50 -94.9937
      51 -94.9968      52 -94.9878      53 -94.9923      54 -94.9091      55 -94.9946
      56 -94.9086      57 -94.9118      58 -93.4821      59 -94.9112      60 -93.4790
      61 -93.4745      62 -95.0006      63 -93.4785      64 -94.9971      65 -68.1668
      66 -68.1660      67 -68.0463      68 -68.0317      69 -68.0196      70 -68.0313
      71 -67.9546      72 -68.1704      73 -67.9954      74 -68.1696      75 -67.6310
      76 -68.0356      77 -67.9084      78 -68.0326      79 -68.0053
```

The point-charge model gives +0.285 eV for the images. Beyond 5.53 Å the 29 far atoms' potentials differ from the model's by +0.196 V, with a scatter of 0.048 V. So E_corr = 0.285 − (−1)(0.196) = +0.481 eV.

E_defect − E_perfect = −649.1091 − (−668.4000) = 19.291 eV.

With the second sampling of k the same atoms gave this.

```
   1 F= -.64909984E+03 E0= -.64909984E+03  d E =-.463962E-19  mag=     2.0000
```

There the difference is −649.0998 − (−668.3946) = 19.295 eV. The error bar is √(0.004² + 0.048² + 0.001²), which is rounded to 0.05 eV.

Against the pure elements, with E_F = 0, E_f = 19.291 + (0.481) + (−13.063) + (−1)(2.018) = 4.69 ± 0.05 eV. It becomes 4.69 + (−1.35) = 3.34 eV when fixed by the rival phases.

##### Its transition levels

Its lowest states cross where E_F = (2.63 − (1.77))/1 = 0.86 eV, from +1 to 0.

#### The Br interstitial, from void 1

##### Charge 0

VASP printed this energy after each step of the relaxation, in eV, and then these last iterations.

```
   1 F= -.67282244E+03 E0= -.67282244E+03  d E =-.577712E-19  mag=    -1.0005
   1 F= -.67596147E+03 E0= -.67596147E+03  d E =-.675961E+03  mag=    -0.9998
   2 F= -.67745974E+03 E0= -.67745974E+03  d E =-.677460E+03  mag=    -1.0000
   3 F= -.67829178E+03 E0= -.67829178E+03  d E =-.678292E+03  mag=    -1.0000
   4 F= -.67841333E+03 E0= -.67841333E+03  d E =-.678413E+03  mag=    -1.0000
   5 F= -.67848931E+03 E0= -.67848931E+03  d E =-.678489E+03  mag=    -1.0000
   6 F= -.67851604E+03 E0= -.67851604E+03  d E =-.678516E+03  mag=    -1.0001
   7 F= -.67853246E+03 E0= -.67853246E+03  d E =-.678532E+03  mag=    -1.0000
   8 F= -.67853948E+03 E0= -.67853948E+03  d E =-.678539E+03  mag=    -1.0000
   9 F= -.67854732E+03 E0= -.67854732E+03  d E =-.678547E+03  mag=    -1.0000
  10 F= -.67855220E+03 E0= -.67855220E+03  d E =-.678552E+03  mag=    -1.0001
  11 F= -.67855504E+03 E0= -.67855504E+03  d E =-.678555E+03  mag=    -1.0000
  12 F= -.67855752E+03 E0= -.67855752E+03  d E =-.678558E+03  mag=    -1.0000
  13 F= -.67855882E+03 E0= -.67855882E+03  d E =-.678559E+03  mag=    -0.9999
  14 F= -.67855952E+03 E0= -.67855952E+03  d E =-.678560E+03  mag=    -1.0000
   1 F= -.67856029E+03 E0= -.67856029E+03  d E =-.446370E-16  mag=    -1.0000

       N       E                     dE             d eps       ncg     rms          rms(c)
DAV:   1    -0.678618703067E+03   -0.67862E+03   -0.31281E+00   840   0.468E+00    0.216E+00
DAV:   2    -0.678601629718E+03    0.17073E-01   -0.19233E-01  1064   0.190E+00    0.132E+00
DAV:   3    -0.678571792206E+03    0.29838E-01   -0.36599E-02   904   0.689E-01    0.781E-01
DAV:   4    -0.678557613613E+03    0.14179E-01   -0.84438E-02   920   0.775E-01    0.250E-01
DAV:   5    -0.678560369618E+03   -0.27560E-02   -0.26665E-02   944   0.485E-01    0.308E-01
DAV:   6    -0.678560288026E+03    0.81592E-04   -0.11615E-03   872   0.247E-01
   1 F= -.67856029E+03 E0= -.67856029E+03  d E =-.446370E-16  mag=    -1.0000

  free  energy   TOTEN  =      -678.56028803 eV
  energy  without entropy=     -678.56028803  energy(sigma->0) =     -678.56028803
```

It has 1 hole more than the nominal charges would give. It started from PET-MAD's structure, slightly shaken. In 16 steps F fell by 5.74 eV, E0 ended at −678.5603 eV, and the largest force ended at 0.044 eV/Å. The cell's moment is −1.00 μB, against 0.00 without the defect. The relaxation and the second sampling of k took 33 min of wall time on 16 CPU cores.

Its atoms are H 1 to 32, N 33 to 48, Ni 49 to 64 and Br 65 to 81. These are the relaxed atoms nearest to the defect, and any others that moved far, with the moments that VASP found in their spheres.

| Atom | From the defect (Å) | Offset x, y, z (Å) | Moved (Å) | Moment (μB) |
|---|---|---|---|---|
| Br81 (the defect's) | 0.00 | 0.00 0.00 0.00 |  | 0.12 |
| Ni49 | 2.35 | 2.06 0.76 −0.83 | 0.52 | 0.04 |
| H4 | 2.50 | 1.87 −1.65 −0.19 | 0.65 | 0.00 |
| Ni54 | 2.50 | −2.12 0.90 −0.98 | 0.46 | 1.64 |
| H8 | 2.55 | −2.03 −1.52 −0.21 | 0.55 | 0.00 |
| Br67 | 2.66 | −0.12 1.72 2.03 | 0.95 | 0.04 |
| N36 | 2.79 | 2.39 −1.12 −0.90 | 0.60 | 0.03 |
| N35 | 2.90 | −2.54 −1.03 −0.94 | 0.51 | 0.05 |
| H6 | 3.11 | 2.06 −1.50 −1.78 | 0.69 | 0.00 |
| Br69 | 3.13 | −0.32 1.18 −2.88 | 0.44 | −0.05 |
| H2 | 3.15 | 2.16 −0.58 2.22 | 0.18 | 0.00 |
| H3 | 3.23 | −2.23 −1.49 −1.80 | 0.63 | 0.00 |
| H31 | 3.27 | 1.39 2.96 0.15 | 0.60 | 0.00 |
| H13 | 3.30 | −2.38 −0.50 2.23 | 0.18 | 0.00 |
| N41 | 3.37 | 1.92 2.69 −0.68 | 0.41 | 0.03 |
| H25 | 3.53 | −1.68 3.10 0.18 | 0.45 | 0.00 |
| H21 | 3.72 | 1.40 3.12 −1.46 | 0.44 | 0.00 |
| H27 | 4.47 | 2.16 2.79 2.74 | 0.40 | 0.00 |
| Ni51 | 4.50 | 4.27 −1.24 −0.69 | 0.43 | 1.66 |
| H30 | 4.58 | −2.41 2.73 2.78 | 0.45 | 0.00 |
| Ni59 | 4.64 | −4.43 −1.15 −0.72 | 0.32 | 1.67 |
| Ni55 | 4.91 | −0.12 3.31 3.62 | 0.54 | −1.16 |
| N39 | 5.19 | 1.81 3.40 3.48 | 0.36 | 0.00 |
| N40 | 5.27 | −2.06 3.35 3.51 | 0.37 | 0.01 |

These pairs are much closer than any of their kind in the perfect crystal: Br–Br at 2.66 Å.

VASP's levels round the last filled one were these, in eV.

```
 spin component 1
 k-point     1 :       0.2300   -0.2300    0.2500
  band No.  band energies     occupation
    190       1.9097      1.00000
    191       2.0052      1.00000
    192       2.0497      1.00000
    193       2.1317      1.00000
    194       2.2270      1.00000
    195       2.2882      1.00000
    196       3.9492      0.00000
    197       4.1689      0.00000
    198       4.2097      0.00000
    199       4.2831      0.00000
    200       4.4214      0.00000
    201       4.4703      0.00000
 spin component 2
 k-point     1 :       0.2300   -0.2300    0.2500
  band No.  band energies     occupation
    191       1.8311      1.00000
    192       1.8952      1.00000
    193       2.0117      1.00000
    194       2.0587      1.00000
    195       2.1855      1.00000
    196       2.4713      1.00000
    197       3.4469      0.00000
    198       4.2472      0.00000
    199       4.3024      0.00000
    200       4.3884      0.00000
    201       4.4808      0.00000
    202       4.5121      0.00000
```

The mean potential at the atoms differs from the perfect cell's so that −0.167 eV is added to each, and the perfect cell's highest filled level, 1.890 eV, is taken away. The shares are from VASP's projections on the atoms.

| Spin | Band | Level (eV) | Filling | Atoms spanned | Largest shares |
|---|---|---|---|---|---|
| up | 194 | 0.17 | 1.00 | 23.7 | Ni51 8%, N43 8%, Ni59 7% |
| up | 195 | 0.23 | 1.00 | 13.9 | Ni49 13%, Ni54 13%, N35 10% |
| up | 196 | 1.89 | 0.00 | 2.7 | Ni55 59%, Ni53 12%, Ni50 9% |
| down | 195 | 0.13 | 1.00 | 14.1 | Ni52 16%, N37 11%, Br69 10% |
| down | 196 | 0.41 | 1.00 | 9.2 | Ni63 23%, N48 15%, Br69 11% |
| down | 197 | 1.39 | 0.00 | 5.6 | Ni55 28%, Br67 24%, Br81 16% |

E_defect − E_perfect = −678.5603 − (−668.4000) = −10.160 eV.

With the second sampling of k the same atoms gave this.

```
   1 F= -.67863735E+03 E0= -.67863735E+03  d E =-.453808E-13  mag=    -0.9993
```

There the difference is −678.6373 − (−668.3946) = −10.243 eV. The error bar is √(0.082² + 0.002²), which is rounded to 0.08 eV.

Against the pure elements, with E_F = 0, E_f = −10.160 − (−13.063) = 2.90 ± 0.08 eV. It becomes 2.90 − (−1.35) = 4.25 eV when fixed by the rival phases.

##### Charge −1

VASP printed this energy after each step of the relaxation, in eV, and then these last iterations.

```
   1 F= -.66934043E+03 E0= -.66934043E+03  d E =-.607487E-14  mag=    -0.0000
   1 F= -.67267034E+03 E0= -.67267034E+03  d E =-.672670E+03  mag=    -0.0000
   2 F= -.67429393E+03 E0= -.67429393E+03  d E =-.674294E+03  mag=    -0.0000
   3 F= -.67518135E+03 E0= -.67518135E+03  d E =-.675181E+03  mag=    -0.0000
   4 F= -.67514589E+03 E0= -.67514589E+03  d E =-.675146E+03  mag=    -0.0000
   5 F= -.67544956E+03 E0= -.67544956E+03  d E =-.675450E+03  mag=    -0.0000
   6 F= -.67559117E+03 E0= -.67559117E+03  d E =-.675591E+03  mag=    -0.0000
   7 F= -.67564241E+03 E0= -.67564241E+03  d E =-.675642E+03  mag=    -0.0000
   8 F= -.67572707E+03 E0= -.67572707E+03  d E =-.675727E+03  mag=    -0.0000
   9 F= -.67564125E+03 E0= -.67564125E+03  d E =-.675641E+03  mag=    -0.0000
  10 F= -.67578059E+03 E0= -.67578059E+03  d E =-.675781E+03  mag=    -0.0000
  11 F= -.67581508E+03 E0= -.67581508E+03  d E =-.675815E+03  mag=    -0.0000
  12 F= -.67582850E+03 E0= -.67582850E+03  d E =-.675829E+03  mag=    -0.0000
  13 F= -.67583788E+03 E0= -.67583788E+03  d E =-.675838E+03  mag=    -0.0000
  14 F= -.67584458E+03 E0= -.67584458E+03  d E =-.675845E+03  mag=    -0.0000
  15 F= -.67585001E+03 E0= -.67585001E+03  d E =-.675850E+03  mag=    -0.0000
  16 F= -.67585293E+03 E0= -.67585293E+03  d E =-.675853E+03  mag=    -0.0000
  17 F= -.67585464E+03 E0= -.67585464E+03  d E =-.675855E+03  mag=    -0.0000
  18 F= -.67585580E+03 E0= -.67585580E+03  d E =-.675856E+03  mag=    -0.0000
   1 F= -.67585691E+03 E0= -.67585691E+03  d E =-.198706E-12  mag=    -0.0000

       N       E                     dE             d eps       ncg     rms          rms(c)
DAV:   1    -0.675912081418E+03   -0.67591E+03   -0.37517E+00   856   0.527E+00    0.221E+00
DAV:   2    -0.675899335910E+03    0.12746E-01   -0.21969E-01  1056   0.197E+00    0.140E+00
DAV:   3    -0.675869568481E+03    0.29767E-01   -0.33585E-02   872   0.606E-01    0.858E-01
DAV:   4    -0.675853689488E+03    0.15879E-01   -0.86083E-02   864   0.804E-01    0.253E-01
DAV:   5    -0.675857013745E+03   -0.33243E-02   -0.34481E-02   960   0.543E-01    0.326E-01
DAV:   6    -0.675856911922E+03    0.10182E-03   -0.13274E-03   888   0.312E-01
   1 F= -.67585691E+03 E0= -.67585691E+03  d E =-.198706E-12  mag=    -0.0000

  free  energy   TOTEN  =      -675.85691192 eV
  energy  without entropy=     -675.85691192  energy(sigma->0) =     -675.85691192
```

At this charge every ion could keep its nominal one. It started from PET-MAD's structure, slightly shaken. In 20 steps F fell by 6.52 eV, E0 ended at −675.8569 eV, and the largest force ended at 0.034 eV/Å. The cell's moment is 0.00 μB, against 0.00 without the defect. The relaxation and the second sampling of k took 47 min of wall time on 16 CPU cores.

Its atoms are H 1 to 32, N 33 to 48, Ni 49 to 64 and Br 65 to 81. These are the relaxed atoms nearest to the defect, and any others that moved far, with the moments that VASP found in their spheres.

| Atom | From the defect (Å) | Offset x, y, z (Å) | Moved (Å) | Moment (μB) |
|---|---|---|---|---|
| Br81 (the defect's) | 0.00 | 0.00 0.00 0.00 |  | 0.03 |
| H8 | 2.43 | −1.99 −1.28 −0.57 | 0.81 | 0.00 |
| H4 | 2.44 | 1.97 −1.29 −0.60 | 0.83 | 0.00 |
| Ni60 | 2.50 | 0.00 −0.07 2.49 | 0.56 | −1.67 |
| Ni49 | 2.56 | 2.00 1.19 −1.06 | 0.47 | 1.65 |
| Ni54 | 2.56 | −2.01 1.19 −1.06 | 0.46 | 1.65 |
| N35 | 2.87 | −2.51 −0.69 −1.21 | 0.66 | 0.06 |
| N36 | 2.88 | 2.51 −0.69 −1.23 | 0.67 | 0.06 |
| Br67 | 2.88 | 0.00 2.30 1.73 | 0.98 | −0.14 |
| H13 | 3.16 | −2.45 −0.29 1.97 | 0.28 | 0.00 |
| H2 | 3.16 | 2.45 −0.30 1.97 | 0.28 | 0.00 |
| Br66 | 3.17 | 0.00 −2.97 1.11 | 0.48 | −0.15 |
| Br69 | 3.23 | −0.01 1.45 −2.88 | 0.24 | −0.02 |
| H3 | 3.28 | −2.27 −1.06 −2.13 | 0.84 | 0.00 |
| H6 | 3.30 | 2.28 −1.04 −2.15 | 0.86 | 0.00 |
| H31 | 3.76 | 1.56 3.43 0.00 | 0.53 | 0.00 |
| H25 | 3.76 | −1.56 3.43 0.00 | 0.53 | 0.00 |
| N41 | 3.84 | 2.00 3.15 −0.88 | 0.37 | 0.04 |
| N46 | 3.84 | −2.01 3.15 −0.88 | 0.37 | 0.04 |
| H21 | 4.25 | 1.47 3.66 −1.59 | 0.34 | 0.00 |
| H26 | 4.26 | −1.48 3.65 −1.60 | 0.35 | 0.00 |
| Ni51 | 4.55 | 4.39 −0.77 −0.93 | 0.41 | 1.66 |
| Ni59 | 4.56 | −4.39 −0.78 −0.94 | 0.41 | 1.66 |
| H30 | 4.75 | −2.30 3.19 2.66 | 0.50 | 0.00 |

These pairs are much closer than any of their kind in the perfect crystal: Br–Br at 2.88 Å.

VASP's levels round the last filled one were these, in eV.

```
 spin component 1
 k-point     1 :       0.2300   -0.2300    0.2500
  band No.  band energies     occupation
    191       1.8822      1.00000
    192       1.9476      1.00000
    193       1.9911      1.00000
    194       2.0719      1.00000
    195       2.1984      1.00000
    196       2.4423      1.00000
    197       4.1940      0.00000
    198       4.3416      0.00000
    199       4.4142      0.00000
    200       4.4686      0.00000
    201       4.5093      0.00000
    202       4.5775      0.00000
 spin component 2
 k-point     1 :       0.2300   -0.2300    0.2500
  band No.  band energies     occupation
    191       1.9094      1.00000
    192       2.0093      1.00000
    193       2.0436      1.00000
    194       2.1287      1.00000
    195       2.2920      1.00000
    196       3.0321      1.00000
    197       4.1789      0.00000
    198       4.2234      0.00000
    199       4.3486      0.00000
    200       4.4099      0.00000
    201       4.4425      0.00000
    202       4.4532      0.00000
```

The mean potential at the atoms differs from the perfect cell's so that −0.191 eV is added to each, and the perfect cell's highest filled level, 1.890 eV, is taken away. The shares are from VASP's projections on the atoms.

| Spin | Band | Level (eV) | Filling | Atoms spanned | Largest shares |
|---|---|---|---|---|---|
| up | 195 | 0.12 | 1.00 | 19.2 | Ni51 10%, N43 9%, Ni59 7% |
| up | 196 | 0.36 | 1.00 | 11.9 | Br81 16%, N35 13%, N36 12% |
| up | 197 | 2.11 | 0.00 | 2.8 | Ni50 45%, Ni53 39%, Ni52 6% |
| down | 195 | 0.21 | 1.00 | 8.4 | Ni63 26%, N47 14%, N48 13% |
| down | 196 | 0.95 | 1.00 | 6.2 | Ni55 26%, Br67 23%, Br81 12% |
| down | 197 | 2.10 | 0.00 | 5.8 | Ni56 30%, Ni64 23%, Ni51 10% |

VASP's potentials at the atoms were these, in eV.

```
       1 -37.9147       2 -37.7673       3 -37.9958       4 -37.8893       5 -37.9538
       6 -37.9968       7 -37.9111       8 -37.8972       9 -37.9161      10 -37.9457
      11 -37.7951      12 -37.7939      13 -37.7698      14 -37.7875      15 -37.9282
      16 -37.7916      17 -37.7700      18 -37.9103      19 -37.8793      20 -37.8797
      21 -37.7629      22 -37.8820      23 -37.7749      24 -37.8855      25 -37.6646
      26 -37.7622      27 -37.5959      28 -37.7685      29 -37.9114      30 -37.5897
      31 -37.6684      32 -37.7807      33 -68.1397      34 -68.0983      35 -68.0554
      36 -68.0586      37 -68.1027      38 -68.1311      39 -67.8393      40 -67.8238
      41 -68.0182      42 -68.0278      43 -68.1007      44 -68.0959      45 -68.0271
      46 -68.0016      47 -67.9686      48 -67.9510      49 -94.4521      50 -94.6046
      51 -94.4765      52 -94.4089      53 -94.5916      54 -94.4558      55 -93.8603
      56 -94.6371      57 -94.4863      58 -94.4740      59 -94.4852      60 -94.2925
      61 -94.4810      62 -94.4825      63 -94.2157      64 -94.6314      65 -67.7782
      66 -67.4226      67 -66.8036      68 -67.4215      69 -67.8141      70 -67.5546
      71 -67.8328      72 -67.5473      73 -67.7769      74 -67.4620      75 -67.8783
      76 -67.4494      77 -67.6984      78 -67.5538      79 -67.8416      80 -67.5493
      81 -67.2080
```

The point-charge model gives +0.285 eV for the images. Beyond 5.53 Å the 23 far atoms' potentials differ from the model's by −0.255 V, with a scatter of 0.094 V. So E_corr = 0.285 − (−1)(−0.255) = +0.030 eV.

E_defect − E_perfect = −675.8569 − (−668.4000) = −7.457 eV.

With the second sampling of k the same atoms gave this.

```
   1 F= -.67586028E+03 E0= -.67586028E+03  d E =-.142244E-13  mag=     0.0000
```

There the difference is −675.8603 − (−668.3946) = −7.466 eV. The error bar is √(0.009² + 0.094² + 0.002²), which is rounded to 0.10 eV.

Against the pure elements, with E_F = 0, E_f = −7.457 + (0.030) − (−13.063) + (−1)(2.018) = 3.62 ± 0.10 eV. It becomes 3.62 − (−1.35) = 4.97 eV when fixed by the rival phases.

##### Its transition levels

Its lowest states cross where E_F = (3.62 − (2.90))/1 = 0.72 eV, from 0 to −1.

#### The Br-on-N antisite, on site N1

##### Charge +2

VASP printed this energy after each step of the relaxation, in eV, and then these last iterations.

```
   1 F= -.66126320E+03 E0= -.66126320E+03  d E =-.104630E-25  mag=    -0.0000
   1 F= -.67011086E+03 E0= -.67011086E+03  d E =-.670111E+03  mag=    -0.0000
   2 F= -.67245038E+03 E0= -.67245038E+03  d E =-.672450E+03  mag=    -0.0000
   3 F= -.67368307E+03 E0= -.67368307E+03  d E =-.673683E+03  mag=     0.0000
   4 F= -.67436368E+03 E0= -.67436368E+03  d E =-.674364E+03  mag=     0.0000
   5 F= -.67468889E+03 E0= -.67468889E+03  d E =-.674689E+03  mag=    -0.0000
   6 F= -.67484648E+03 E0= -.67484648E+03  d E =-.674846E+03  mag=    -0.0000
   7 F= -.67502141E+03 E0= -.67502141E+03  d E =-.675021E+03  mag=    -0.0000
   8 F= -.67500791E+03 E0= -.67500791E+03  d E =-.675008E+03  mag=     0.0000
   9 F= -.67521139E+03 E0= -.67521139E+03  d E =-.675211E+03  mag=    -0.0000
  10 F= -.67529852E+03 E0= -.67529852E+03  d E =-.675299E+03  mag=    -0.0000
  11 F= -.67540212E+03 E0= -.67540212E+03  d E =-.675402E+03  mag=    -0.0000
  12 F= -.67545943E+03 E0= -.67545943E+03  d E =-.675459E+03  mag=    -0.0000
  13 F= -.67552862E+03 E0= -.67552862E+03  d E =-.675529E+03  mag=    -0.0000
  14 F= -.67556875E+03 E0= -.67556875E+03  d E =-.675569E+03  mag=    -0.0000
  15 F= -.67559190E+03 E0= -.67559190E+03  d E =-.675592E+03  mag=    -0.0000
  16 F= -.67559946E+03 E0= -.67559946E+03  d E =-.675599E+03  mag=    -0.0000
  17 F= -.67560436E+03 E0= -.67560436E+03  d E =-.675604E+03  mag=    -0.0000
  18 F= -.67560618E+03 E0= -.67560618E+03  d E =-.675606E+03  mag=    -0.0000
   1 F= -.67560723E+03 E0= -.67560723E+03  d E =-.193321E-16  mag=    -0.0000

       N       E                     dE             d eps       ncg     rms          rms(c)
DAV:   1    -0.675664930130E+03   -0.67566E+03   -0.20255E+00   848   0.414E+00    0.242E+00
DAV:   2    -0.675646584426E+03    0.18346E-01   -0.17890E-01  1080   0.221E+00    0.128E+00
DAV:   3    -0.675617110848E+03    0.29474E-01   -0.39353E-02  1088   0.805E-01    0.706E-01
DAV:   4    -0.675604640023E+03    0.12471E-01   -0.88458E-02   864   0.749E-01    0.234E-01
DAV:   5    -0.675607345568E+03   -0.27055E-02   -0.27419E-02  1032   0.646E-01    0.348E-01
DAV:   6    -0.675607227275E+03    0.11829E-03   -0.11005E-03   848   0.259E-01
   1 F= -.67560723E+03 E0= -.67560723E+03  d E =-.193321E-16  mag=    -0.0000

  free  energy   TOTEN  =      -675.60722727 eV
  energy  without entropy=     -675.60722727  energy(sigma->0) =     -675.60722727
```

At this charge every ion could keep its nominal one. It started from the perfect crystal's positions, slightly shaken. In 20 steps F fell by 14.34 eV, E0 ended at −675.6072 eV, and the largest force ended at 0.032 eV/Å. The cell's moment is 0.00 μB, against 0.00 without the defect. The relaxation and the second sampling of k took 30 min of wall time on 16 CPU cores.

Its atoms are H 1 to 32, N 33 to 47, Ni 48 to 63 and Br 64 to 80. These are the relaxed atoms nearest to the defect, and any others that moved far, with the moments that VASP found in their spheres.

| Atom | From the defect (Å) | Offset x, y, z (Å) | Moved (Å) | Moment (μB) |
|---|---|---|---|---|
| Br64 (the defect's) | 0.00 | 0.00 0.00 0.00 | 0.44 | 0.01 |
| H15 | 1.83 | −0.98 0.97 1.20 | 1.25 | −0.01 |
| H5 | 1.84 | −0.98 0.98 −1.20 | 1.25 | −0.01 |
| Ni56 | 2.46 | 0.02 −2.46 0.00 | 0.23 | 1.63 |
| Ni55 | 2.46 | 2.46 −0.02 0.01 | 0.23 | 1.63 |
| H16 | 3.05 | 0.54 −0.54 −2.95 | 0.06 | 0.00 |
| H11 | 3.07 | 0.55 −0.54 2.97 | 0.06 | 0.00 |
| Br66 | 3.35 | −1.94 1.94 1.94 | 0.19 | −0.07 |
| Br68 | 3.36 | −1.95 1.94 −1.93 | 0.20 | −0.07 |
| Br77 | 3.46 | −1.82 −2.27 −1.86 | 0.03 | 0.00 |
| Br75 | 3.46 | −1.81 −2.27 1.87 | 0.03 | 0.00 |
| Br71 | 3.46 | 2.28 1.81 −1.86 | 0.03 | 0.00 |
| Br65 | 3.46 | 2.27 1.82 1.87 | 0.03 | 0.00 |
| Br78 | 3.48 | 2.15 −2.15 −1.70 | 0.16 | 0.15 |

VASP's levels round the last filled one were these, in eV.

```
 spin component 1
 k-point     1 :       0.2300   -0.2300    0.2500
  band No.  band energies     occupation
    187       1.5312      1.00000
    188       1.7553      1.00000
    189       1.8727      1.00000
    190       2.0737      1.00000
    191       2.1144      1.00000
    192       2.1923      1.00000
    193       4.1327      0.00000
    194       4.1523      0.00000
    195       4.1806      0.00000
    196       4.2078      0.00000
    197       4.3002      0.00000
    198       4.4004      0.00000
 spin component 2
 k-point     1 :       0.2300   -0.2300    0.2500
  band No.  band energies     occupation
    187       1.6949      1.00000
    188       1.7247      1.00000
    189       1.8694      1.00000
    190       1.8717      1.00000
    191       2.0718      1.00000
    192       2.0773      1.00000
    193       3.9211      0.00000
    194       4.0502      0.00000
    195       4.2901      0.00000
    196       4.3160      0.00000
    197       4.3734      0.00000
    198       4.4074      0.00000
```

The mean potential at the atoms differs from the perfect cell's so that −0.141 eV is added to each, and the perfect cell's highest filled level, 1.890 eV, is taken away. The shares are from VASP's projections on the atoms.

| Spin | Band | Level (eV) | Filling | Atoms spanned | Largest shares |
|---|---|---|---|---|---|
| up | 192 | 0.16 | 1.00 | 15.4 | N40 13%, Ni48 11%, Ni63 10% |
| up | 193 | 2.10 | 0.00 | 8.2 | Ni49 18%, Ni57 15%, Ni52 14% |
| down | 192 | 0.05 | 1.00 | 27.5 | N36 6%, N44 6%, Ni60 6% |
| down | 193 | 1.89 | 0.00 | 3.1 | Ni55 41%, Ni56 39%, Ni58 6% |
| down | 194 | 2.02 | 0.00 | 2.7 | Ni56 44%, Ni55 42%, Br80 3% |

VASP's potentials at the atoms were these, in eV.

```
       1 -37.6203       2 -37.6130       3 -37.9062       4 -37.8061       5 -39.1127
       6 -37.8086       7 -37.6789       8 -37.9096       9 -37.7988      10 -37.7998
      11 -37.6571      12 -37.6073      13 -37.6741      14 -37.6075      15 -39.1168
      16 -37.6612      17 -37.6595      18 -37.6660      19 -37.5285      20 -37.7884
      21 -37.5199      22 -37.7878      23 -37.6483      24 -37.5242      25 -37.7964
      26 -37.7937      27 -37.6468      28 -37.6623      29 -37.6516      30 -37.6690
      31 -37.5211      32 -37.6400      33 -68.0026      34 -68.0900      35 -67.9961
      36 -67.9984      37 -67.9951      38 -68.0214      39 -67.9987      40 -67.8494
      41 -67.9807      42 -67.8400      43 -68.2195      44 -68.0255      45 -68.2259
      46 -68.0205      47 -67.9855      48 -94.3534      49 -94.6184      50 -94.3685
      51 -94.5863      52 -94.5854      53 -94.5501      54 -94.6142      55 -94.9987
      56 -94.9934      57 -94.6100      58 -94.5490      59 -94.5804      60 -94.5803
      61 -94.3636      62 -94.6102      63 -94.3487      64 -69.0642      65 -67.8642
      66 -68.8412      67 -67.7508      68 -68.8462      69 -67.7456      70 -67.3014
      71 -67.8680      72 -67.2872      73 -67.7553      74 -67.5091      75 -67.8717
      76 -67.5088      77 -67.8708      78 -67.5632      79 -67.7376      80 -67.5751
```

The point-charge model gives +1.140 eV for the images. Beyond 5.53 Å the 27 far atoms' potentials differ from the model's by −0.081 V, with a scatter of 0.097 V. So E_corr = 1.140 − (+2)(−0.081) = +1.302 eV.

E_defect − E_perfect = −675.6072 − (−668.4000) = −7.207 eV.

With the second sampling of k the same atoms gave this.

```
   1 F= -.67560272E+03 E0= -.67560272E+03  d E =-.237997E-11  mag=    -0.0000
```

There the difference is −675.6027 − (−668.3946) = −7.208 eV. The error bar is √(0.001² + 0.194² + 0.001²), which is rounded to 0.20 eV.

Against the pure elements, with E_F = 0, E_f = −7.207 + (1.302) − (−13.063) + (−8.919) + (+2)(2.018) = 2.27 ± 0.20 eV. It becomes 2.27 − (−1.35) + (0.03) = 3.65 eV when fixed by the rival phases.

##### Charge +1

VASP printed this energy after each step of the relaxation, in eV, and then these last iterations.

```
   1 F= -.65590231E+03 E0= -.65590231E+03  d E =-.166890E-10  mag=    -0.9989
   1 F= -.66650586E+03 E0= -.66650586E+03  d E =-.666506E+03  mag=    -1.0000
   2 F= -.66896104E+03 E0= -.66896104E+03  d E =-.668961E+03  mag=    -1.0000
   3 F= -.67011126E+03 E0= -.67011126E+03  d E =-.670111E+03  mag=    -1.0000
   4 F= -.67065511E+03 E0= -.67065511E+03  d E =-.670655E+03  mag=    -1.0000
   5 F= -.67096870E+03 E0= -.67096870E+03  d E =-.670969E+03  mag=    -1.0000
   6 F= -.67106569E+03 E0= -.67106569E+03  d E =-.671066E+03  mag=    -1.0000
   7 F= -.67122112E+03 E0= -.67122112E+03  d E =-.671221E+03  mag=    -1.0000
   8 F= -.67134063E+03 E0= -.67134063E+03  d E =-.671341E+03  mag=    -1.0000
   9 F= -.67144784E+03 E0= -.67144784E+03  d E =-.671448E+03  mag=    -1.0000
  10 F= -.67151303E+03 E0= -.67151303E+03  d E =-.671513E+03  mag=    -1.0000
  11 F= -.67158499E+03 E0= -.67158499E+03  d E =-.671585E+03  mag=    -1.0000
  12 F= -.67161585E+03 E0= -.67161585E+03  d E =-.671616E+03  mag=    -1.0000
  13 F= -.67165802E+03 E0= -.67165802E+03  d E =-.671658E+03  mag=    -1.0000
  14 F= -.67171792E+03 E0= -.67171792E+03  d E =-.671718E+03  mag=    -1.0000
  15 F= -.67173574E+03 E0= -.67173574E+03  d E =-.671736E+03  mag=    -1.0000
  16 F= -.67174950E+03 E0= -.67174950E+03  d E =-.671749E+03  mag=    -1.0000
  17 F= -.67175605E+03 E0= -.67175605E+03  d E =-.671756E+03  mag=    -1.0000
  18 F= -.67175923E+03 E0= -.67175923E+03  d E =-.671759E+03  mag=    -1.0000
   1 F= -.67176106E+03 E0= -.67176106E+03  d E =-.353397E-24  mag=    -1.0000

       N       E                     dE             d eps       ncg     rms          rms(c)
...
DAV:   3    -0.671773486586E+03    0.40776E-01   -0.68484E-02  1048   0.110E+00    0.108E+00
DAV:   4    -0.671757446409E+03    0.16040E-01   -0.12902E-01   936   0.109E+00    0.419E-01
DAV:   5    -0.671761284407E+03   -0.38380E-02   -0.38944E-02  1016   0.690E-01    0.439E-01
DAV:   6    -0.671761262568E+03    0.21839E-04   -0.19131E-03   968   0.312E-01    0.274E-01
DAV:   7    -0.671761030117E+03    0.23245E-03   -0.18722E-03  1004   0.184E-01    0.206E-01
DAV:   8    -0.671761059135E+03   -0.29018E-04   -0.87266E-04   712   0.111E-01
   1 F= -.67176106E+03 E0= -.67176106E+03  d E =-.353397E-24  mag=    -1.0000

  free  energy   TOTEN  =      -671.76105914 eV
  energy  without entropy=     -671.76105914  energy(sigma->0) =     -671.76105914
```

It has 1 electron more than the nominal charges would give. It started from the perfect crystal's positions, with the bonds round one or two ions bent to hold the extra charge, slightly shaken. In 20 steps F fell by 15.86 eV, E0 ended at −671.7611 eV, and the largest force ended at 0.049 eV/Å. The cell's moment is −1.00 μB, against 0.00 without the defect. The relaxation and the second sampling of k took 35 min of wall time on 16 CPU cores.

Its atoms are H 1 to 32, N 33 to 47, Ni 48 to 63 and Br 64 to 80. These are the relaxed atoms nearest to the defect, and any others that moved far, with the moments that VASP found in their spheres.

| Atom | From the defect (Å) | Offset x, y, z (Å) | Moved (Å) | Moment (μB) |
|---|---|---|---|---|
| Br64 (the defect's) | 0.00 | 0.00 0.00 0.00 | 0.35 | 0.00 |
| H5 | 1.77 | −0.88 1.05 −1.12 | 1.10 | −0.01 |
| H15 | 1.81 | −0.89 1.08 1.15 | 1.14 | −0.01 |
| Ni56 | 2.41 | −0.44 −2.37 0.00 | 0.65 | 0.91 |
| Ni55 | 2.48 | 2.48 0.03 −0.01 | 0.21 | 1.62 |
| H16 | 3.01 | 0.56 −0.37 −2.93 | 0.06 | 0.00 |
| H11 | 3.01 | 0.57 −0.37 2.93 | 0.06 | 0.00 |
| Br68 | 3.35 | −1.84 2.05 −1.91 | 0.11 | −0.08 |
| Br66 | 3.37 | −1.85 2.07 1.90 | 0.14 | −0.07 |
| Br77 | 3.46 | −1.92 −2.08 −1.98 | 0.18 | −0.04 |
| Br75 | 3.46 | −1.92 −2.09 1.99 | 0.18 | −0.04 |
| Br80 | 3.52 | 2.35 −1.96 1.73 | 0.15 | 0.14 |
| Br78 | 3.53 | 2.36 −1.96 −1.75 | 0.14 | 0.14 |
| Br65 | 3.54 | 2.27 1.98 1.85 | 0.03 | −0.01 |

VASP's levels round the last filled one were these, in eV.

```
 spin component 1
 k-point     1 :       0.2300   -0.2300    0.2500
  band No.  band energies     occupation
    187       2.0286      1.00000
    188       2.1123      1.00000
    189       2.3088      1.00000
    190       2.4377      1.00000
    191       2.5399      1.00000
    192       2.7018      1.00000
    193       4.0736      0.00000
    194       4.1290      0.00000
    195       4.1440      0.00000
    196       4.1767      0.00000
    197       4.2698      0.00000
    198       4.3672      0.00000
 spin component 2
 k-point     1 :       0.2300   -0.2300    0.2500
  band No.  band energies     occupation
    188       1.9589      1.00000
    189       2.0344      1.00000
    190       2.2306      1.00000
    191       2.6613      1.00000
    192       3.2850      1.00000
    193       3.6388      1.00000
    194       4.0564      0.00000
    195       4.3075      0.00000
    196       4.3752      0.00000
    197       4.4758      0.00000
    198       4.5036      0.00000
    199       4.5386      0.00000
```

The mean potential at the atoms differs from the perfect cell's so that −0.165 eV is added to each, and the perfect cell's highest filled level, 1.890 eV, is taken away. The shares are from VASP's projections on the atoms.

| Spin | Band | Level (eV) | Filling | Atoms spanned | Largest shares |
|---|---|---|---|---|---|
| up | 189 | 0.25 | 1.00 | 2 | Ni56 71%, Ni58 6%, N43 5% |
| up | 190 | 0.38 | 1.00 | 2.2 | Ni56 66%, N43 12%, Ni58 6% |
| up | 191 | 0.48 | 1.00 | 1.9 | Ni56 71%, N43 8%, Br75 5% |
| up | 192 | 0.65 | 1.00 | 1.3 | Ni56 86%, Br75 3%, Br77 3% |
| up | 193 | 2.02 | 0.00 | 5.7 | Ni57 25%, Ni60 21%, Ni52 19% |
| down | 190 | 0.18 | 1.00 | 2.8 | Ni56 59%, Br77 4%, Br75 4% |
| down | 191 | 0.61 | 1.00 | 1.4 | Ni56 84%, N43 3% |
| down | 192 | 1.23 | 1.00 | 1.1 | Ni56 94% |
| down | 193 | 1.58 | 1.00 | 1.3 | Ni56 87%, Ni61 3% |
| down | 194 | 2.00 | 0.00 | 1.4 | Ni55 83%, Ni53 4% |

VASP's potentials at the atoms were these, in eV.

```
       1 -37.7033       2 -37.7094       3 -37.8863       4 -37.9176       5 -38.9365
       6 -37.9062       7 -37.7586       8 -37.8969       9 -37.9318      10 -37.9236
      11 -37.7418      12 -37.6811      13 -37.7659      14 -37.6842      15 -38.9940
      16 -37.7363      17 -37.7143      18 -37.7078      19 -37.6653      20 -37.4526
      21 -37.6876      22 -37.4596      23 -37.7540      24 -37.6638      25 -37.8265
      26 -37.8346      27 -37.7390      28 -37.6916      29 -37.7442      30 -37.6771
      31 -37.6888      32 -37.7490      33 -68.0594      34 -68.0424      35 -68.0861
      36 -68.0837      37 -68.1081      38 -68.0723      39 -68.0025      40 -67.9758
      41 -68.0674      42 -67.9620      43 -67.7179      44 -68.0961      45 -68.1736
      46 -68.0841      47 -68.0127      48 -94.4160      49 -94.6685      50 -94.4797
      51 -94.5620      52 -94.6279      53 -94.3966      54 -94.5615      55 -94.9322
      56 -91.5028      57 -94.6826      58 -94.3966      59 -94.5715      60 -94.6414
      61 -94.3604      62 -94.5760      63 -94.4630      64 -69.1614      65 -67.9190
      66 -68.8436      67 -67.8024      68 -68.7493      69 -67.8172      70 -67.4203
      71 -67.9357      72 -67.4232      73 -67.7298      74 -67.5719      75 -67.8025
      76 -67.5797      77 -67.8045      78 -67.3337      79 -67.7386      80 -67.3221
```

The point-charge model gives +0.285 eV for the images. Beyond 5.53 Å the 27 far atoms' potentials differ from the model's by −0.103 V, with a scatter of 0.062 V. So E_corr = 0.285 − (+1)(−0.103) = +0.388 eV.

E_defect − E_perfect = −671.7611 − (−668.4000) = −3.361 eV.

With the second sampling of k the same atoms gave this.

```
   1 F= -.67175855E+03 E0= -.67175855E+03  d E =-.550807E-18  mag=    -1.0070
```

There the difference is −671.7586 − (−668.3946) = −3.364 eV. The error bar is √(0.003² + 0.062² + 0.001²), which is rounded to 0.06 eV.

Against the pure elements, with E_F = 0, E_f = −3.361 + (0.388) − (−13.063) + (−8.919) + (+1)(2.018) = 3.19 ± 0.06 eV. It becomes 3.19 − (−1.35) + (0.03) = 4.57 eV when fixed by the rival phases.

##### Charge 0

VASP printed this energy after each step of the relaxation, in eV, and then these last iterations.

```
   1 F= -.66486529E+03 E0= -.66485906E+03  d E =-.124657E-01  mag=    -0.7540
   1 F= -.66693265E+03 E0= -.66692682E+03  d E =-.116616E-01  mag=    -1.0263
   1 F= -.66728917E+03 E0= -.66728431E+03  d E =-.973183E-02  mag=    -1.3764
   1 F= -.66749199E+03 E0= -.66748691E+03  d E =-.101413E-01  mag=    -1.3374
   1 F= -.66758690E+03 E0= -.66758189E+03  d E =-.100121E-01  mag=    -1.4091
   1 F= -.66764906E+03 E0= -.66764559E+03  d E =-.693530E-02  mag=    -1.7005
   1 F= -.66770316E+03 E0= -.66770316E+03  d E =-.385426E-07  mag=    -1.9940
   1 F= -.66774225E+03 E0= -.66774225E+03  d E =-.118002E-17  mag=    -2.0003
   1 F= -.66775507E+03 E0= -.66775507E+03  d E =-.131579E-15  mag=    -1.9994
   1 F= -.66776719E+03 E0= -.66776719E+03  d E =-.148299E-17  mag=    -1.9989
   1 F= -.66777266E+03 E0= -.66777266E+03  d E =-.121656E-18  mag=    -2.0000
   1 F= -.66777753E+03 E0= -.66777753E+03  d E =-.975675E-17  mag=    -2.0000
   1 F= -.66777151E+03 E0= -.66777151E+03  d E =-.254586E-24  mag=    -1.9599
   1 F= -.66778081E+03 E0= -.66778081E+03  d E =-.111951E-14  mag=    -2.0000
   1 F= -.66777085E+03 E0= -.66777085E+03  d E =-.204434E-17  mag=    -2.0000
   1 F= -.66777959E+03 E0= -.66777959E+03  d E =-.285040E-16  mag=    -2.0000
   1 F= -.66772149E+03 E0= -.66772149E+03  d E =-.595560E-22  mag=    -2.0013
   1 F= -.66778173E+03 E0= -.66778173E+03  d E =-.201784E-13  mag=    -1.9960

       N       E                     dE             d eps       ncg     rms          rms(c)
...
DAV:  11    -0.667782129723E+03   -0.29439E-02   -0.57763E-02  1200   0.126E+00    0.942E-01
DAV:  12    -0.667781268256E+03    0.86147E-03   -0.16101E-02  1168   0.583E-01    0.624E-01
DAV:  13    -0.667781321002E+03   -0.52746E-04   -0.13498E-02  1384   0.865E-01    0.281E-01
DAV:  14    -0.667781564184E+03   -0.24318E-03   -0.69033E-03  1104   0.423E-01    0.202E-01
DAV:  15    -0.667781624066E+03   -0.59883E-04   -0.24801E-03  1104   0.207E-01    0.146E-01
DAV:  16    -0.667781733546E+03   -0.10948E-03   -0.78713E-04   728   0.129E-01
   1 F= -.66778173E+03 E0= -.66778173E+03  d E =-.201784E-13  mag=    -1.9960

  free  energy   TOTEN  =      -667.78173355 eV
  energy  without entropy=     -667.78173355  energy(sigma->0) =     -667.78173355
```

It has 2 electrons more than the nominal charges would give. It started from PET-MAD's structure, with the bonds round one or two ions bent to hold the extra charge, slightly shaken. In 18 steps F fell by 2.92 eV, E0 ended at −667.7817 eV, and the largest force ended at 0.060 eV/Å. The cell's moment is −2.00 μB, against 0.00 without the defect. The relaxation and the second sampling of k took 192 min of wall time on 16 CPU cores.

Its atoms are H 1 to 32, N 33 to 47, Ni 48 to 63 and Br 64 to 80. These are the relaxed atoms nearest to the defect, and any others that moved far, with the moments that VASP found in their spheres.

| Atom | From the defect (Å) | Offset x, y, z (Å) | Moved (Å) | Moment (μB) |
|---|---|---|---|---|
| Br64 (the defect's) | 0.00 | 0.00 0.00 0.00 | 0.24 | −0.01 |
| H15 | 1.73 | −0.95 0.96 1.08 | 1.00 | −0.01 |
| H5 | 1.76 | −0.98 0.97 −1.11 | 1.03 | −0.01 |
| Ni56 | 2.42 | −0.43 −2.38 0.06 | 0.49 | 0.91 |
| Ni55 | 2.43 | 2.38 0.47 0.01 | 0.51 | 0.91 |
| H11 | 2.98 | 0.41 −0.42 2.92 | 0.05 | 0.00 |
| H16 | 2.98 | 0.42 −0.41 −2.93 | 0.06 | 0.00 |
| Br66 | 3.37 | −1.97 1.97 1.90 | 0.08 | −0.08 |
| Br68 | 3.37 | −1.97 1.97 −1.90 | 0.10 | −0.08 |
| Br77 | 3.53 | −2.04 −2.11 −1.95 | 0.12 | −0.04 |
| Br75 | 3.53 | −2.06 −2.11 1.94 | 0.14 | −0.04 |
| Br65 | 3.53 | 2.12 2.06 1.94 | 0.13 | −0.04 |
| Br71 | 3.53 | 2.11 2.05 −1.96 | 0.13 | −0.04 |
| Br80 | 3.55 | 2.17 −2.18 1.77 | 0.09 | 0.11 |
| H20 | 4.88 | −0.25 −4.82 0.70 | 0.34 | 0.00 |

VASP's levels round the last filled one were these, in eV.

```
 spin component 1
 k-point     1 :       0.2300   -0.2300    0.2500
  band No.  band energies     occupation
    187       2.4245      1.00000
    188       2.4552      1.00000
    189       2.4943      1.00000
    190       2.5957      1.00000
    191       2.7342      1.00000
    192       2.7738      1.00000
    193       4.0430      0.00000
    194       4.0658      0.00000
    195       4.0869      0.00000
    196       4.1004      0.00000
    197       4.2330      0.00000
    198       4.3097      0.00000
 spin component 2
 k-point     1 :       0.2300   -0.2300    0.2500
  band No.  band energies     occupation
    189       2.4840      1.00000
    190       2.5818      1.00000
    191       3.2457      1.00000
    192       3.2753      1.00000
    193       3.6925      1.00000
    194       3.7288      1.00000
    195       4.2058      0.00000
    196       4.4033      0.00000
    197       4.4631      0.00000
    198       4.4681      0.00000
    199       4.6537      0.00000
    200       4.8127      0.00000
```

The mean potential at the atoms differs from the perfect cell's so that −0.191 eV is added to each, and the perfect cell's highest filled level, 1.890 eV, is taken away. The shares are from VASP's projections on the atoms.

| Spin | Band | Level (eV) | Filling | Atoms spanned | Largest shares |
|---|---|---|---|---|---|
| up | 187 | 0.34 | 1.00 | 2.9 | Ni55 51%, Ni56 28%, N45 3% |
| up | 188 | 0.37 | 1.00 | 4.1 | Ni56 36%, Ni55 33%, N45 7% |
| up | 189 | 0.41 | 1.00 | 4.9 | Ni56 41%, Ni55 13%, N43 10% |
| up | 190 | 0.51 | 1.00 | 4.9 | Ni56 32%, Ni55 30%, N43 6% |
| up | 191 | 0.65 | 1.00 | 1.8 | Ni55 73%, Ni56 13% |
| up | 192 | 0.69 | 1.00 | 1.8 | Ni56 73%, Ni55 12%, Br80 3% |
| up | 193 | 1.96 | 0.00 | 8.1 | Ni52 17%, Ni49 16%, Ni60 15% |
| up | 194 | 1.98 | 0.00 | 6.6 | Ni51 30%, Ni52 15%, Ni62 12% |
| up | 195 | 2.01 | 0.00 | 7.7 | Ni59 21%, Ni54 15%, Ni51 14% |
| up | 196 | 2.02 | 0.00 | 6.6 | Ni60 29%, Ni52 17%, Ni59 14% |
| down | 189 | 0.40 | 1.00 | 3 | Ni55 41%, Ni56 40% |
| down | 190 | 0.50 | 1.00 | 2.7 | Ni56 44%, Ni55 43% |
| down | 191 | 1.16 | 1.00 | 1.1 | Ni55 95% |
| down | 192 | 1.19 | 1.00 | 1.1 | Ni56 95% |
| down | 193 | 1.61 | 1.00 | 1.8 | Ni55 73%, Ni56 14%, Ni50 3% |
| down | 194 | 1.65 | 1.00 | 1.8 | Ni56 73%, Ni55 14%, Ni61 3% |
| down | 195 | 2.12 | 0.00 | 4.7 | Ni50 25%, Ni61 23%, Ni63 22% |

E_defect − E_perfect = −667.7817 − (−668.4000) = 0.618 eV.

With the second sampling of k the same atoms gave this.

```
   1 F= -.66777919E+03 E0= -.66777919E+03  d E =-.436591E-18  mag=    -1.9999
```

There the difference is −667.7792 − (−668.3946) = 0.615 eV. The error bar is √(0.003² + 0.001²), which is rounded to 0.01 eV.

Against the pure elements, with E_F = 0, E_f = 0.618 − (−13.063) + (−8.919) = 4.76 ± 0.01 eV. It becomes 4.76 − (−1.35) + (0.03) = 6.14 eV when fixed by the rival phases.

##### Its transition levels

Its lowest states cross where E_F = (3.19 − (2.27))/1 = 0.91 eV, from +2 to +1 and E_F = (4.76 − (3.19))/1 = 1.57 eV, from +1 to 0.

#### The N vacancy, on site N1

##### Charge +3

VASP printed this energy after each step of the relaxation, in eV, and then these last iterations.

```
   1 F= -.66084092E+03 E0= -.66083519E+03  d E =-.114609E-01  mag=    -0.0000
   1 F= -.66260981E+03 E0= -.66260777E+03  d E =-.662610E+03  mag=    -0.0000
   2 F= -.66370674E+03 E0= -.66370661E+03  d E =-.663707E+03  mag=    -0.0000
   3 F= -.66369282E+03 E0= -.66369277E+03  d E =-.663693E+03  mag=    -0.0000
   4 F= -.66387466E+03 E0= -.66387453E+03  d E =-.663875E+03  mag=    -0.0000
   5 F= -.66374263E+03 E0= -.66374251E+03  d E =-.663743E+03  mag=    -0.0000
   6 F= -.66392678E+03 E0= -.66392665E+03  d E =-.663927E+03  mag=    -0.0000
   7 F= -.66396454E+03 E0= -.66396452E+03  d E =-.663965E+03  mag=    -0.0000
   8 F= -.66397714E+03 E0= -.66397713E+03  d E =-.663977E+03  mag=    -0.0000
   9 F= -.66398814E+03 E0= -.66398812E+03  d E =-.663988E+03  mag=    -0.0000
  10 F= -.66399215E+03 E0= -.66399213E+03  d E =-.663992E+03  mag=    -0.0000
  11 F= -.66399309E+03 E0= -.66399308E+03  d E =-.663993E+03  mag=    -0.0000
  12 F= -.66399409E+03 E0= -.66399408E+03  d E =-.663994E+03  mag=    -0.0000
  13 F= -.66399431E+03 E0= -.66399429E+03  d E =-.663994E+03  mag=    -0.0000
  14 F= -.66399492E+03 E0= -.66399491E+03  d E =-.663995E+03  mag=    -0.0000
   1 F= -.66399503E+03 E0= -.66399502E+03  d E =-.272998E-04  mag=    -0.0000

       N       E                     dE             d eps       ncg     rms          rms(c)
...
DAV:   2    -0.664015105527E+03    0.11737E-01   -0.28267E-01  1136   0.411E+00    0.291E+00
DAV:   3    -0.664005900882E+03    0.92046E-02   -0.55988E-02  1024   0.223E+00    0.898E-01
DAV:   4    -0.663996547485E+03    0.93534E-02   -0.28691E-02  1112   0.786E-01    0.531E-01
DAV:   5    -0.663994703876E+03    0.18436E-02   -0.29752E-02  1064   0.659E-01    0.640E-01
DAV:   6    -0.663994959100E+03   -0.25522E-03   -0.65272E-03  1136   0.491E-01    0.251E-01
DAV:   7    -0.663995030388E+03   -0.71288E-04   -0.92460E-04   784   0.143E-01
   1 F= -.66399503E+03 E0= -.66399502E+03  d E =-.272998E-04  mag=    -0.0000

  free  energy   TOTEN  =      -663.99503039 eV
  energy  without entropy=     -663.99500309  energy(sigma->0) =     -663.99501674
```

It started from the perfect crystal's positions, slightly shaken. In 16 steps F fell by 3.15 eV, E0 ended at −663.9950 eV, and the largest force ended at 0.055 eV/Å. The cell's moment is 0.00 μB, against 0.00 without the defect. The relaxation and the second sampling of k took 47 min of wall time on 16 CPU cores.

Its atoms are H 1 to 32, N 33 to 47, Ni 48 to 63 and Br 64 to 79. These are the relaxed atoms nearest to the defect, and any others that moved far, with the moments that VASP found in their spheres.

| Atom | From the defect (Å) | Offset x, y, z (Å) | Moved (Å) | Moment (μB) |
|---|---|---|---|---|
| H15 | 0.52 | −0.23 0.25 0.39 | 0.51 | 0.01 |
| H5 | 0.53 | −0.26 0.28 −0.37 | 0.50 | 0.01 |
| Ni55 | 2.05 | 2.04 0.24 0.00 | 0.12 | 1.63 |
| Ni56 | 2.10 | −0.27 −2.08 0.00 | 0.14 | 1.63 |
| Br77 | 3.00 | 1.75 −1.75 −1.69 | 0.28 | 0.14 |
| Br79 | 3.00 | 1.75 −1.75 1.69 | 0.28 | 0.14 |
| H11 | 3.01 | 0.30 −0.23 2.98 | 0.07 | 0.00 |
| H16 | 3.01 | 0.30 −0.23 −2.99 | 0.07 | 0.00 |
| Br70 | 3.35 | 1.86 2.08 −1.84 | 0.08 | 0.02 |
| Br64 | 3.35 | 1.87 2.08 1.84 | 0.08 | 0.02 |
| Br74 | 3.35 | −2.06 −1.90 1.83 | 0.09 | 0.01 |
| Br76 | 3.35 | −2.06 −1.90 −1.83 | 0.09 | 0.01 |
| Br67 | 3.54 | −2.03 2.09 −2.00 | 0.09 | −0.15 |
| Br65 | 3.55 | −2.04 2.10 2.00 | 0.08 | −0.15 |

These pairs are much closer than any of their kind in the perfect crystal: H–H at 0.77 Å.

H15 has moved to within 0.52 Å of the emptied site, so the defect has ended as H on the N site. It had been bonded to the removed atom, and now stands where the two did.

VASP's levels round the last filled one were these, in eV.

```
 spin component 1
 k-point     1 :       0.2300   -0.2300    0.2500
  band No.  band energies     occupation
    183       1.0388      1.00000
    184       1.0659      1.00000
    185       1.3872      1.00000
    186       1.5285      1.00000
    187       1.6825      1.00000
    188       1.7551      1.00000
    189       2.0094      0.00000
    190       3.7728      0.00000
    191       3.8587      0.00000
    192       4.0334      0.00000
    193       4.1084      0.00000
    194       4.1352      0.00000
 spin component 2
 k-point     1 :       0.2300   -0.2300    0.2500
  band No.  band energies     occupation
    183       1.2009      1.00000
    184       1.4370      1.00000
    185       1.6134      1.00000
    186       1.6958      1.00000
    187       1.7353      1.00000
    188       1.8162      0.99974
    189       1.9144      0.00026
    190       3.3619      0.00000
    191       3.5223      0.00000
    192       3.7270      0.00000
    193       3.9352      0.00000
    194       3.9899      0.00000
```

The mean potential at the atoms differs from the perfect cell's so that +0.136 eV is added to each, and the perfect cell's highest filled level, 1.890 eV, is taken away. The shares are from VASP's projections on the atoms.

| Spin | Band | Level (eV) | Filling | Atoms spanned | Largest shares |
|---|---|---|---|---|---|
| up | 188 | 0.00 | 1.00 | 11.4 | Ni61 20%, N42 12%, N37 12% |
| up | 189 | 0.25 | 0.00 | 5.9 | Ni48 36%, N35 12%, N40 12% |
| up | 190 | 2.02 | 0.00 | 3.5 | Ni49 43%, Ni57 30%, Ni51 5% |
| down | 188 | 0.06 | 1.00 | 18.3 | Ni57 13%, Ni49 12%, N46 7% |
| down | 189 | 0.16 | 0.00 | 13 | Ni49 17%, Ni57 15%, N38 8% |
| down | 190 | 1.61 | 0.00 | 1.5 | Ni48 81%, Br66 3%, Br68 3% |
| down | 191 | 1.77 | 0.00 | 2.1 | Ni48 68%, N35 5%, N40 5% |
| down | 192 | 1.97 | 0.00 | 3.3 | Ni55 49%, Ni56 21%, Ni53 11% |

The defect, or an ion beside it, has taken one or more electrons from the host, each of which leaves a hole. The orbital that holds the hole, or part of it, spans 13 atoms and lies near the valence band's edge, so the hole has gone to the band. From this start the defect doesn't localise that carrier, so this isn't counted as a charge state of its own. The carrier is taken as free, which leaves out any weaker binding.

##### Charge +2

VASP printed this energy after each step of the relaxation, in eV, and then these last iterations.

```
   1 F= -.65883596E+03 E0= -.65883037E+03  d E =-.111837E-01  mag=    -0.1795
   1 F= -.66076548E+03 E0= -.66076017E+03  d E =-.660765E+03  mag=    -0.2828
   2 F= -.66181085E+03 E0= -.66180549E+03  d E =-.661811E+03  mag=    -0.2483
   3 F= -.66183035E+03 E0= -.66182530E+03  d E =-.661830E+03  mag=    -0.3600
   4 F= -.66201207E+03 E0= -.66200758E+03  d E =-.662012E+03  mag=    -0.4568
   5 F= -.66188823E+03 E0= -.66188559E+03  d E =-.661888E+03  mag=    -0.7756
   6 F= -.66208355E+03 E0= -.66207971E+03  d E =-.662084E+03  mag=    -0.6213
   7 F= -.66211909E+03 E0= -.66211839E+03  d E =-.662119E+03  mag=    -0.9494
   8 F= -.66212874E+03 E0= -.66212853E+03  d E =-.662129E+03  mag=    -0.9958
   9 F= -.66213256E+03 E0= -.66213215E+03  d E =-.662133E+03  mag=    -0.9710
  10 F= -.66213313E+03 E0= -.66213274E+03  d E =-.662133E+03  mag=    -0.9828
  11 F= -.66213371E+03 E0= -.66213344E+03  d E =-.662134E+03  mag=    -0.9905
  12 F= -.66213432E+03 E0= -.66213407E+03  d E =-.662134E+03  mag=    -0.9928
   1 F= -.66213447E+03 E0= -.66213418E+03  d E =-.576736E-03  mag=    -0.9902

       N       E                     dE             d eps       ncg     rms          rms(c)
DAV:   1    -0.662145396650E+03   -0.66215E+03   -0.53698E-01   872   0.215E+00    0.118E+00
DAV:   2    -0.662141462929E+03    0.39337E-02   -0.40613E-02  1104   0.124E+00    0.610E-01
DAV:   3    -0.662136687369E+03    0.47756E-02   -0.74300E-03  1112   0.427E-01    0.367E-01
DAV:   4    -0.662134394301E+03    0.22931E-02   -0.10726E-02   848   0.282E-01    0.170E-01
DAV:   5    -0.662134497608E+03   -0.10331E-03   -0.40416E-03  1096   0.230E-01    0.150E-01
DAV:   6    -0.662134471578E+03    0.26031E-04   -0.20763E-04   456   0.115E-01
   1 F= -.66213447E+03 E0= -.66213418E+03  d E =-.576736E-03  mag=    -0.9902

  free  energy   TOTEN  =      -662.13447158 eV
  energy  without entropy=     -662.13389484  energy(sigma->0) =     -662.13418321
```

It started from the perfect crystal's positions, with the bonds round one or two ions bent to hold the extra charge, slightly shaken. In 14 steps F fell by 3.30 eV, E0 ended at −662.1342 eV, and the largest force ended at 0.022 eV/Å. The cell's moment is −0.99 μB, against 0.00 without the defect. The relaxation and the second sampling of k took 29 min of wall time on 16 CPU cores.

Its atoms are H 1 to 32, N 33 to 47, Ni 48 to 63 and Br 64 to 79. These are the relaxed atoms nearest to the defect, and any others that moved far, with the moments that VASP found in their spheres.

| Atom | From the defect (Å) | Offset x, y, z (Å) | Moved (Å) | Moment (μB) |
|---|---|---|---|---|
| H15 | 0.53 | −0.25 0.26 0.39 | 0.50 | 0.01 |
| H5 | 0.55 | −0.27 0.29 −0.38 | 0.49 | 0.01 |
| Ni55 | 2.09 | 2.08 0.26 0.00 | 0.15 | 1.62 |
| Ni56 | 2.10 | −0.26 −2.09 −0.01 | 0.16 | 1.62 |
| Br79 | 2.99 | 1.75 −1.75 1.68 | 0.29 | 0.14 |
| Br77 | 2.99 | 1.75 −1.75 −1.68 | 0.29 | 0.14 |
| H11 | 3.01 | 0.26 −0.26 2.99 | 0.04 | 0.00 |
| H16 | 3.02 | 0.26 −0.26 −2.99 | 0.04 | 0.00 |
| Br64 | 3.35 | 1.91 2.08 1.81 | 0.09 | 0.00 |
| Br74 | 3.35 | −2.08 −1.91 1.81 | 0.09 | 0.00 |
| Br70 | 3.35 | 1.91 2.08 −1.81 | 0.08 | 0.00 |
| Br76 | 3.36 | −2.08 −1.91 −1.81 | 0.08 | 0.00 |
| Br67 | 3.57 | −2.10 2.10 −1.98 | 0.03 | −0.16 |
| Br65 | 3.57 | −2.10 2.10 1.98 | 0.02 | −0.16 |

These pairs are much closer than any of their kind in the perfect crystal: H–H at 0.76 Å.

H15 has moved to within 0.53 Å of the emptied site, so the defect has ended as H on the N site. It had been bonded to the removed atom, and now stands where the two did.

VASP's levels round the last filled one were these, in eV.

```
 spin component 1
 k-point     1 :       0.2300   -0.2300    0.2500
  band No.  band energies     occupation
    183       1.0895      1.00000
    184       1.1655      1.00000
    185       1.3607      1.00000
    186       1.5502      1.00000
    187       1.7555      1.00000
    188       1.7919      0.99780
    189       1.8668      0.00708
    190       4.0047      0.00000
    191       4.0740      0.00000
    192       4.1861      0.00000
    193       4.2463      0.00000
    194       4.2658      0.00000
 spin component 2
 k-point     1 :       0.2300   -0.2300    0.2500
  band No.  band energies     occupation
    184       1.4352      1.00000
    185       1.6244      1.00000
    186       1.7160      1.00000
    187       1.7330      1.00000
    188       1.7724      0.99999
    189       1.7956      0.99513
    190       3.6379      0.00000
    191       3.7623      0.00000
    192       3.8273      0.00000
    193       3.9069      0.00000
    194       3.9371      0.00000
    195       3.9746      0.00000
```

The mean potential at the atoms differs from the perfect cell's so that +0.091 eV is added to each, and the perfect cell's highest filled level, 1.890 eV, is taken away. The shares are from VASP's projections on the atoms.

| Spin | Band | Level (eV) | Filling | Atoms spanned | Largest shares |
|---|---|---|---|---|---|
| up | 188 | −0.01 | 1.00 | 12.7 | Ni61 17%, N42 16%, Ni50 11% |
| up | 189 | 0.07 | 0.01 | 17 | Ni48 12%, N40 11%, Ni63 10% |
| down | 189 | 0.00 | 1.00 | 16.9 | Ni49 11%, Ni57 10%, N38 10% |
| down | 190 | 1.84 | 0.00 | 5 | Ni56 29%, Ni55 28%, Ni53 14% |
| down | 191 | 1.96 | 0.00 | 3.5 | Ni48 48%, Ni63 18%, Ni55 8% |
| down | 192 | 2.03 | 0.00 | 5.3 | Ni56 27%, Ni55 23%, Ni63 23% |

The defect, or an ion beside it, has taken one or more electrons from the host, each of which leaves a hole. The orbital that holds the hole, or part of it, spans 17 atoms and lies near the valence band's edge, so the hole has gone to the band. From this start the defect doesn't localise that carrier, so this isn't counted as a charge state of its own. The carrier is taken as free, which leaves out any weaker binding.

##### Charge +1

VASP printed this energy after each step of the relaxation, in eV, and then these last iterations.

```
   1 F= -.65679063E+03 E0= -.65679063E+03  d E =-.547224E-21  mag=    -0.0003
   1 F= -.65886885E+03 E0= -.65886885E+03  d E =-.658869E+03  mag=     0.0044
   2 F= -.65992118E+03 E0= -.65992118E+03  d E =-.659921E+03  mag=    -0.0007
   3 F= -.65996665E+03 E0= -.65996665E+03  d E =-.659967E+03  mag=     0.0009
   4 F= -.66016944E+03 E0= -.66016944E+03  d E =-.660169E+03  mag=     0.0006
   5 F= -.65999369E+03 E0= -.65999369E+03  d E =-.659994E+03  mag=    -0.0001
   6 F= -.66022523E+03 E0= -.66022523E+03  d E =-.660225E+03  mag=    -0.0008
   7 F= -.66025038E+03 E0= -.66025038E+03  d E =-.660250E+03  mag=     0.0009
   8 F= -.66026588E+03 E0= -.66026588E+03  d E =-.660266E+03  mag=    -0.0001
   9 F= -.66026585E+03 E0= -.66026585E+03  d E =-.660266E+03  mag=    -0.0005
  10 F= -.66026887E+03 E0= -.66026887E+03  d E =-.660269E+03  mag=    -0.0000
   1 F= -.66026946E+03 E0= -.66026946E+03  d E =-.343310E-19  mag=    -0.0000

       N       E                     dE             d eps       ncg     rms          rms(c)
DAV:   1    -0.660328970893E+03   -0.66033E+03   -0.17474E+00   956   0.414E+00    0.250E+00
DAV:   2    -0.660308661408E+03    0.20309E-01   -0.17116E-01  1104   0.238E+00    0.127E+00
DAV:   3    -0.660279317727E+03    0.29344E-01   -0.40206E-02  1136   0.885E-01    0.671E-01
DAV:   4    -0.660267319782E+03    0.11998E-01   -0.78673E-02   884   0.740E-01    0.213E-01
DAV:   5    -0.660269611525E+03   -0.22917E-02   -0.23858E-02  1016   0.668E-01    0.339E-01
DAV:   6    -0.660269463288E+03    0.14824E-03   -0.10348E-03   776   0.262E-01
   1 F= -.66026946E+03 E0= -.66026946E+03  d E =-.343310E-19  mag=    -0.0000

  free  energy   TOTEN  =      -660.26946329 eV
  energy  without entropy=     -660.26946329  energy(sigma->0) =     -660.26946329
```

It has 2 electrons more than the nominal charges would give. It started from the perfect crystal's positions, with the bonds round one or two ions bent to hold the extra charge, slightly shaken. In 12 steps F fell by 3.48 eV, E0 ended at −660.2695 eV, and the largest force ended at 0.034 eV/Å. The cell's moment is 0.00 μB, against 0.00 without the defect. The relaxation and the second sampling of k took 23 min of wall time on 16 CPU cores.

Its atoms are H 1 to 32, N 33 to 47, Ni 48 to 63 and Br 64 to 79. These are the relaxed atoms nearest to the defect, and any others that moved far, with the moments that VASP found in their spheres.

| Atom | From the defect (Å) | Offset x, y, z (Å) | Moved (Å) | Moment (μB) |
|---|---|---|---|---|
| H15 | 0.53 | −0.26 0.26 0.38 | 0.50 | 0.01 |
| H5 | 0.56 | −0.29 0.29 −0.38 | 0.48 | 0.01 |
| Ni56 | 2.11 | −0.26 −2.09 −0.01 | 0.16 | 1.62 |
| Ni55 | 2.11 | 2.09 0.26 0.00 | 0.16 | 1.62 |
| Br79 | 2.98 | 1.74 −1.74 1.68 | 0.29 | 0.13 |
| Br77 | 2.98 | 1.74 −1.74 −1.69 | 0.29 | 0.13 |
| H11 | 3.04 | 0.26 −0.26 3.01 | 0.06 | 0.00 |
| H16 | 3.04 | 0.26 −0.26 −3.02 | 0.06 | 0.00 |
| Br64 | 3.34 | 1.91 2.06 1.81 | 0.10 | 0.01 |
| Br70 | 3.34 | 1.91 2.06 −1.81 | 0.09 | 0.01 |
| Br74 | 3.34 | −2.06 −1.91 1.81 | 0.10 | 0.01 |
| Br76 | 3.34 | −2.06 −1.91 −1.81 | 0.09 | 0.01 |
| Br67 | 3.57 | −2.10 2.10 −1.98 | 0.03 | −0.16 |
| Br65 | 3.57 | −2.10 2.10 1.98 | 0.02 | −0.16 |

These pairs are much closer than any of their kind in the perfect crystal: H–H at 0.76 Å.

H15 has moved to within 0.53 Å of the emptied site, so the defect has ended as H on the N site. It had been bonded to the removed atom, and now stands where the two did.

VASP's levels round the last filled one were these, in eV.

```
 spin component 1
 k-point     1 :       0.2300   -0.2300    0.2500
  band No.  band energies     occupation
    184       1.1713      1.00000
    185       1.3177      1.00000
    186       1.5452      1.00000
    187       1.8123      1.00000
    188       1.8151      1.00000
    189       1.8725      1.00000
    190       3.9841      0.00000
    191       4.0549      0.00000
    192       4.1697      0.00000
    193       4.2194      0.00000
    194       4.2401      0.00000
    195       4.2666      0.00000
 spin component 2
 k-point     1 :       0.2300   -0.2300    0.2500
  band No.  band energies     occupation
    184       1.4888      1.00000
    185       1.6471      1.00000
    186       1.7519      1.00000
    187       1.7865      1.00000
    188       1.7942      1.00000
    189       1.8214      1.00000
    190       3.6199      0.00000
    191       3.8049      0.00000
    192       3.8835      0.00000
    193       3.9222      0.00000
    194       3.9535      0.00000
    195       3.9965      0.00000
```

The mean potential at the atoms differs from the perfect cell's so that +0.049 eV is added to each, and the perfect cell's highest filled level, 1.890 eV, is taken away. The shares are from VASP's projections on the atoms.

| Spin | Band | Level (eV) | Filling | Atoms spanned | Largest shares |
|---|---|---|---|---|---|
| up | 189 | 0.03 | 1.00 | 17.9 | N40 10%, Ni48 10%, Ni63 10% |
| up | 190 | 2.14 | 0.00 | 8 | Ni52 17%, Ni51 16%, Ni60 14% |
| down | 189 | −0.02 | 1.00 | 19.6 | N38 9%, Ni54 9%, N46 8% |
| down | 190 | 1.78 | 0.00 | 3.7 | Ni56 35%, Ni55 35%, Ni53 10% |
| down | 191 | 1.96 | 0.00 | 2.9 | Ni55 41%, Ni56 41%, Br79 3% |

VASP's potentials at the atoms were these, in eV.

```
       1 -37.9198       2 -37.9189       3 -38.0641       4 -37.8524       5 -37.6849
       6 -37.8527       7 -38.0181       8 -38.0635       9 -37.8508      10 -37.8527
      11 -37.9185      12 -37.9234      13 -38.0056      14 -37.9183      15 -37.7064
      16 -37.9182      17 -37.9869      18 -37.9926      19 -37.8669      20 -38.1681
      21 -37.8929      22 -38.1657      23 -37.9411      24 -37.8657      25 -38.1665
      26 -38.1666      27 -37.8870      28 -37.9876      29 -37.9516      30 -37.9944
      31 -37.8932      32 -37.8831      33 -68.2455      34 -68.4487      35 -68.1532
      36 -68.2640      37 -68.1345      38 -68.1728      39 -68.2274      40 -68.2028
      41 -68.2471      42 -68.1322      43 -68.5896      44 -68.2716      45 -68.5768
      46 -68.1740      47 -68.2322      48 -94.6827      49 -94.7208      50 -94.6648
      51 -94.7757      52 -94.7741      53 -94.9535      54 -94.7214      55 -95.3131
      56 -95.3152      57 -94.7207      58 -94.9523      59 -94.7694      60 -94.7653
      61 -94.6643      62 -94.7179      63 -94.6813      64 -68.1027      65 -67.6586
      66 -68.0312      67 -67.6650      68 -68.0256      69 -67.6433      70 -68.1102
      71 -67.6501      72 -68.0284      73 -67.7241      74 -68.1031      75 -67.7250
      76 -68.1073      77 -68.1251      78 -68.0171      79 -68.1270
```

The point-charge model gives +0.285 eV for the images. Beyond 5.53 Å the 26 far atoms' potentials differ from the model's by +0.105 V, with a scatter of 0.055 V. So E_corr = 0.285 − (+1)(0.105) = +0.180 eV.

E_defect − E_perfect = −660.2695 − (−668.4000) = 8.131 eV.

With the second sampling of k the same atoms gave this.

```
   1 F= -.66026220E+03 E0= -.66026220E+03  d E =-.964701E-18  mag=    -0.0000
```

There the difference is −660.2622 − (−668.3946) = 8.132 eV. The error bar is √(0.002² + 0.055² + 0.001²), which is rounded to 0.06 eV.

Against the pure elements, with E_F = 0, E_f = 8.131 + (0.180) + (−8.919) + (+1)(2.018) = 1.41 ± 0.06 eV. It becomes 1.41 + (0.03) = 1.44 eV when fixed by the rival phases.

##### Charge 0

VASP printed this energy after each step of the relaxation, in eV, and then these last iterations.

```
   1 F= -.65461059E+03 E0= -.65461059E+03  d E =-.185476E-12  mag=    -0.9999
   1 F= -.65621876E+03 E0= -.65621876E+03  d E =-.656219E+03  mag=    -0.9996
   2 F= -.65655436E+03 E0= -.65655436E+03  d E =-.656554E+03  mag=    -1.0002
   3 F= -.65675225E+03 E0= -.65675225E+03  d E =-.656752E+03  mag=    -1.0000
   4 F= -.65678978E+03 E0= -.65678978E+03  d E =-.656790E+03  mag=    -1.0004
   5 F= -.65681522E+03 E0= -.65681522E+03  d E =-.656815E+03  mag=    -0.9998
   6 F= -.65682707E+03 E0= -.65682707E+03  d E =-.656827E+03  mag=    -1.0002
   7 F= -.65683616E+03 E0= -.65683616E+03  d E =-.656836E+03  mag=    -0.9998
   8 F= -.65684030E+03 E0= -.65684030E+03  d E =-.656840E+03  mag=    -0.9998
   9 F= -.65684333E+03 E0= -.65684333E+03  d E =-.656843E+03  mag=    -1.0000
  10 F= -.65684489E+03 E0= -.65684489E+03  d E =-.656845E+03  mag=    -1.0003
  11 F= -.65684582E+03 E0= -.65684582E+03  d E =-.656846E+03  mag=    -1.0000
  12 F= -.65684618E+03 E0= -.65684618E+03  d E =-.656846E+03  mag=    -1.0003
  13 F= -.65684693E+03 E0= -.65684693E+03  d E =-.656847E+03  mag=    -0.9998
  14 F= -.65684712E+03 E0= -.65684712E+03  d E =-.656847E+03  mag=    -1.0000
   1 F= -.65684732E+03 E0= -.65684732E+03  d E =-.133436E-14  mag=    -1.0000

       N       E                     dE             d eps       ncg     rms          rms(c)
DAV:   1    -0.656861080044E+03   -0.65686E+03   -0.90905E-01   832   0.229E+00    0.118E+00
DAV:   2    -0.656855971686E+03    0.51084E-02   -0.47060E-02   964   0.917E-01    0.631E-01
DAV:   3    -0.656849655648E+03    0.63160E-02   -0.96439E-03   868   0.306E-01    0.366E-01
DAV:   4    -0.656846679845E+03    0.29758E-02   -0.20103E-02   860   0.354E-01    0.133E-01
DAV:   5    -0.656847357915E+03   -0.67807E-03   -0.65703E-03   940   0.228E-01    0.163E-01
DAV:   6    -0.656847315903E+03    0.42012E-04   -0.19966E-04   460   0.923E-02
   1 F= -.65684732E+03 E0= -.65684732E+03  d E =-.133436E-14  mag=    -1.0000

  free  energy   TOTEN  =      -656.84731590 eV
  energy  without entropy=     -656.84731590  energy(sigma->0) =     -656.84731590
```

It has 3 electrons more than the nominal charges would give. It started from PET-MAD's structure, with the bonds round one or two ions bent to hold the extra charge, slightly shaken. In 16 steps F fell by 2.24 eV, E0 ended at −656.8473 eV, and the largest force ended at 0.035 eV/Å. The cell's moment is −1.00 μB, against 0.00 without the defect. The relaxation and the second sampling of k took 29 min of wall time on 16 CPU cores.

Its atoms are H 1 to 32, N 33 to 47, Ni 48 to 63 and Br 64 to 79. These are the relaxed atoms nearest to the defect, and any others that moved far, with the moments that VASP found in their spheres.

| Atom | From the defect (Å) | Offset x, y, z (Å) | Moved (Å) | Moment (μB) |
|---|---|---|---|---|
| H15 | 0.23 | −0.14 −0.08 0.17 | 0.91 | 0.00 |
| H5 | 0.91 | −0.81 −0.28 −0.29 | 0.94 | 0.00 |
| Ni56 | 1.75 | −0.19 −1.73 0.06 | 0.21 | 0.97 |
| Ni55 | 2.11 | 2.11 0.08 0.11 | 0.21 | 1.58 |
| H16 | 2.92 | 0.24 −0.27 −2.90 | 0.04 | 0.00 |
| H11 | 3.02 | 0.27 −0.27 3.00 | 0.01 | 0.00 |
| Br77 | 3.10 | 1.92 −1.79 −1.66 | 0.18 | 0.14 |
| Br70 | 3.25 | 1.89 1.99 −1.74 | 0.16 | 0.00 |
| Br64 | 3.32 | 1.90 2.01 1.85 | 0.14 | 0.00 |
| Br79 | 3.34 | 2.09 −1.83 1.85 | 0.19 | 0.12 |
| Br74 | 3.43 | −2.10 −1.91 1.92 | 0.03 | −0.02 |
| Br67 | 3.53 | −2.09 2.09 −1.92 | 0.03 | −0.15 |
| Br76 | 3.53 | −2.22 −1.96 −1.93 | 0.14 | −0.04 |
| Br65 | 3.56 | −2.08 2.06 2.01 | 0.06 | −0.15 |

These pairs are much closer than any of their kind in the perfect crystal: H–H at 0.84 Å.

H15 has moved to within 0.23 Å of the emptied site, so the defect has ended as H on the N site. It had been bonded to the removed atom, and now stands where the two did.

VASP's levels round the last filled one were these, in eV.

```
 spin component 1
 k-point     1 :       0.2300   -0.2300    0.2500
  band No.  band energies     occupation
    184       1.5568      1.00000
    185       1.6426      1.00000
    186       1.7110      1.00000
    187       1.7770      1.00000
    188       1.8147      1.00000
    189       2.1472      1.00000
    190       3.9271      0.00000
    191       4.0060      0.00000
    192       4.0994      0.00000
    193       4.1698      0.00000
    194       4.2037      0.00000
    195       4.2464      0.00000
 spin component 2
 k-point     1 :       0.2300   -0.2300    0.2500
  band No.  band energies     occupation
    185       1.7069      1.00000
    186       1.7371      1.00000
    187       1.8101      1.00000
    188       1.8809      1.00000
    189       2.0523      1.00000
    190       2.7948      1.00000
    191       3.8231      0.00000
    192       3.8831      0.00000
    193       3.9838      0.00000
    194       4.0957      0.00000
    195       4.1139      0.00000
    196       4.2109      0.00000
```

The mean potential at the atoms differs from the perfect cell's so that +0.049 eV is added to each, and the perfect cell's highest filled level, 1.890 eV, is taken away. The shares are from VASP's projections on the atoms.

| Spin | Band | Level (eV) | Filling | Atoms spanned | Largest shares |
|---|---|---|---|---|---|
| up | 189 | 0.31 | 1.00 | 2.9 | Ni56 56%, N43 15%, Br76 9% |
| up | 190 | 2.09 | 0.00 | 6 | Ni52 29%, Ni60 20%, Ni51 12% |
| down | 189 | 0.21 | 1.00 | 1.2 | Ni56 91% |
| down | 190 | 0.95 | 1.00 | 1.5 | Ni56 83%, Br76 5%, Br79 4% |
| down | 191 | 1.98 | 0.00 | 1.9 | Ni55 71%, Ni53 12%, Br79 3% |

E_defect − E_perfect = −656.8473 − (−668.4000) = 11.553 eV.

With the second sampling of k the same atoms gave this.

```
   1 F= -.65684515E+03 E0= -.65684515E+03  d E =-.343965E-17  mag=    -0.9992
```

There the difference is −656.8451 − (−668.3946) = 11.549 eV. The error bar is √(0.003² + 0.001²), which is rounded to 0.01 eV.

Against the pure elements, with E_F = 0, E_f = 11.553 + (−8.919) = 2.63 ± 0.01 eV. It becomes 2.63 + (0.03) = 2.66 eV when fixed by the rival phases.

##### Its transition levels

Its lowest states cross where E_F = (2.63 − (1.41))/1 = 1.22 eV, from +1 to 0.

#### The N interstitial, from void 4

##### Charge 0

VASP printed this energy after each step of the relaxation, in eV, and then these last iterations.

```
   1 F= -.66676693E+03 E0= -.66676693E+03  d E =-.548413E-12  mag=    -2.9997
   1 F= -.67068889E+03 E0= -.67068889E+03  d E =-.670689E+03  mag=    -3.0000
   2 F= -.67260379E+03 E0= -.67260379E+03  d E =-.672604E+03  mag=    -2.9996
   3 F= -.67308503E+03 E0= -.67308503E+03  d E =-.673085E+03  mag=    -2.9996
   4 F= -.67323307E+03 E0= -.67323307E+03  d E =-.673233E+03  mag=    -3.0013
   5 F= -.67323983E+03 E0= -.67323983E+03  d E =-.673240E+03  mag=    -3.0008
   6 F= -.67326185E+03 E0= -.67326185E+03  d E =-.673262E+03  mag=    -3.0005
   7 F= -.67326531E+03 E0= -.67326531E+03  d E =-.673265E+03  mag=    -3.0000
   8 F= -.67326786E+03 E0= -.67326786E+03  d E =-.673268E+03  mag=    -3.0000
   9 F= -.67326895E+03 E0= -.67326895E+03  d E =-.673269E+03  mag=    -2.9990
  10 F= -.67327011E+03 E0= -.67327011E+03  d E =-.673270E+03  mag=    -3.0005
  11 F= -.67327054E+03 E0= -.67327054E+03  d E =-.673271E+03  mag=    -3.0006
   1 F= -.67327131E+03 E0= -.67327131E+03  d E =-.251693E-19  mag=    -3.0000

       N       E                     dE             d eps       ncg     rms          rms(c)
DAV:   1    -0.673305321475E+03   -0.67331E+03   -0.10818E+00   872   0.279E+00    0.200E+00
DAV:   2    -0.673294385900E+03    0.10936E-01   -0.95036E-02   976   0.138E+00    0.104E+00
DAV:   3    -0.673276529549E+03    0.17856E-01   -0.25267E-02   920   0.511E-01    0.535E-01
DAV:   4    -0.673270310749E+03    0.62188E-02   -0.45967E-02   880   0.523E-01    0.165E-01
DAV:   5    -0.673271408946E+03   -0.10982E-02   -0.11765E-02   888   0.355E-01    0.265E-01
DAV:   6    -0.673271309976E+03    0.98970E-04   -0.80332E-04   768   0.209E-01
   1 F= -.67327131E+03 E0= -.67327131E+03  d E =-.251693E-19  mag=    -3.0000

  free  energy   TOTEN  =      -673.27130998 eV
  energy  without entropy=     -673.27130998  energy(sigma->0) =     -673.27130998
```

It has 3 holes more than the nominal charges would give. It started from PET-MAD's structure, slightly shaken. In 13 steps F fell by 6.50 eV, E0 ended at −673.2713 eV, and the largest force ended at 0.023 eV/Å. The cell's moment is −3.00 μB, against 0.00 without the defect. The relaxation and the second sampling of k took 30 min of wall time on 16 CPU cores.

Its atoms are H 1 to 32, N 33 to 49, Ni 50 to 65 and Br 66 to 81. These are the relaxed atoms nearest to the defect, and any others that moved far, with the moments that VASP found in their spheres.

| Atom | From the defect (Å) | Offset x, y, z (Å) | Moved (Å) | Moment (μB) |
|---|---|---|---|---|
| N49 (the defect's) | 0.00 | 0.00 0.00 0.00 |  | −0.18 |
| Br73 | 1.89 | 0.01 0.09 1.89 | 0.69 | −0.04 |
| Ni52 | 2.05 | 0.00 −1.91 −0.73 | 0.18 | 0.04 |
| Ni50 | 2.12 | −1.96 0.13 −0.79 | 0.28 | 1.48 |
| Ni63 | 2.13 | 1.97 0.13 −0.79 | 0.28 | 1.49 |
| Ni65 | 2.34 | 0.00 2.21 −0.78 | 0.22 | 1.65 |
| N36 | 2.70 | −1.89 −1.79 −0.72 | 0.15 | −0.02 |
| N43 | 2.70 | 1.90 −1.79 −0.71 | 0.14 | −0.01 |
| Br71 | 2.77 | 0.00 0.29 −2.75 | 0.42 | 0.15 |
| N41 | 2.89 | −1.91 2.05 −0.68 | 0.12 | 0.01 |
| N38 | 2.89 | 1.92 2.05 −0.69 | 0.12 | 0.01 |
| H4 | 3.15 | −2.31 −2.14 0.14 | 0.15 | 0.00 |
| H24 | 3.15 | 2.32 −2.13 0.15 | 0.15 | 0.00 |
| H2 | 3.34 | −1.71 −1.54 2.42 | 0.07 | 0.00 |

These pairs are much closer than any of their kind in the perfect crystal: Br–N at 1.89 Å.

VASP's levels round the last filled one were these, in eV.

```
 spin component 1
 k-point     1 :       0.2300   -0.2300    0.2500
  band No.  band energies     occupation
    188       1.5699      1.00000
    189       1.7090      1.00000
    190       1.8162      1.00000
    191       1.8983      1.00000
    192       1.9836      1.00000
    193       2.1300      1.00000
    194       2.9756      0.00000
    195       4.1191      0.00000
    196       4.1693      0.00000
    197       4.2628      0.00000
    198       4.3341      0.00000
    199       4.3599      0.00000
 spin component 2
 k-point     1 :       0.2300   -0.2300    0.2500
  band No.  band energies     occupation
    191       1.7515      1.00000
    192       1.8464      1.00000
    193       1.9045      1.00000
    194       1.9578      1.00000
    195       2.0162      1.00000
    196       2.1679      1.00000
    197       3.8753      0.00000
    198       4.0320      0.00000
    199       4.1187      0.00000
    200       4.2332      0.00000
    201       4.3260      0.00000
    202       4.3385      0.00000
```

The mean potential at the atoms differs from the perfect cell's so that −0.044 eV is added to each, and the perfect cell's highest filled level, 1.890 eV, is taken away. The shares are from VASP's projections on the atoms.

| Spin | Band | Level (eV) | Filling | Atoms spanned | Largest shares |
|---|---|---|---|---|---|
| up | 193 | 0.20 | 1.00 | 3.2 | Ni52 54%, Br66 10%, N43 5% |
| up | 194 | 1.04 | 0.00 | 6.5 | N49 29%, Ni50 17%, Ni63 16% |
| down | 196 | 0.23 | 1.00 | 5.7 | Ni52 38%, N49 12%, Br73 6% |
| down | 197 | 1.94 | 0.00 | 2.6 | Ni50 45%, Ni63 43%, Ni65 4% |

E_defect − E_perfect = −673.2713 − (−668.4000) = −4.871 eV.

With the second sampling of k the same atoms gave this.

```
   1 F= -.67326383E+03 E0= -.67326383E+03  d E =-.139383E-19  mag=    -3.0001
```

There the difference is −673.2638 − (−668.3946) = −4.869 eV. The error bar is √(0.002² + 0.001²), which is rounded to 0.01 eV.

Against the pure elements, with E_F = 0, E_f = −4.871 − (−8.919) = 4.05 ± 0.01 eV. It becomes 4.05 − (0.03) = 4.02 eV when fixed by the rival phases.

##### Charge −1

VASP printed this energy after each step of the relaxation, in eV, and then these last iterations.

```
   1 F= -.66171378E+03 E0= -.66171378E+03  d E =-.979813E-22  mag=    -4.0000
   1 F= -.66689944E+03 E0= -.66689944E+03  d E =-.666899E+03  mag=    -4.0001
   2 F= -.66914283E+03 E0= -.66914283E+03  d E =-.669143E+03  mag=    -4.0002
   3 F= -.66988663E+03 E0= -.66988663E+03  d E =-.669887E+03  mag=    -3.9999
   4 F= -.67009734E+03 E0= -.67009734E+03  d E =-.670097E+03  mag=    -4.0000
   5 F= -.67012539E+03 E0= -.67012539E+03  d E =-.670125E+03  mag=    -4.0001
   6 F= -.67014665E+03 E0= -.67014665E+03  d E =-.670147E+03  mag=    -4.0003
   7 F= -.67015404E+03 E0= -.67015404E+03  d E =-.670154E+03  mag=    -3.9997
   8 F= -.67015749E+03 E0= -.67015749E+03  d E =-.670157E+03  mag=    -4.0002
   9 F= -.67016004E+03 E0= -.67016004E+03  d E =-.670160E+03  mag=    -3.9993
  10 F= -.67016129E+03 E0= -.67016129E+03  d E =-.670161E+03  mag=    -4.0001
  11 F= -.67016255E+03 E0= -.67016255E+03  d E =-.670163E+03  mag=    -4.0000
  12 F= -.67016313E+03 E0= -.67016313E+03  d E =-.670163E+03  mag=    -4.0000
   1 F= -.67016357E+03 E0= -.67016357E+03  d E =-.103588E-17  mag=    -4.0000

       N       E                     dE             d eps       ncg     rms          rms(c)
DAV:   1    -0.670183341456E+03   -0.67018E+03   -0.10541E+00   856   0.295E+00    0.147E+00
DAV:   2    -0.670177444812E+03    0.58966E-02   -0.74681E-02  1144   0.141E+00    0.802E-01
DAV:   3    -0.670167647963E+03    0.97968E-02   -0.11595E-02  1072   0.435E-01    0.484E-01
DAV:   4    -0.670162382264E+03    0.52657E-02   -0.32055E-02   888   0.493E-01    0.160E-01
DAV:   5    -0.670163669578E+03   -0.12873E-02   -0.12683E-02  1016   0.424E-01    0.225E-01
DAV:   6    -0.670163569605E+03    0.99973E-04   -0.35508E-04   496   0.193E-01
   1 F= -.67016357E+03 E0= -.67016357E+03  d E =-.103588E-17  mag=    -4.0000

  free  energy   TOTEN  =      -670.16356961 eV
  energy  without entropy=     -670.16356961  energy(sigma->0) =     -670.16356961
```

It has 2 holes more than the nominal charges would give. It started from PET-MAD's structure, with the bonds round one or two ions bent to hold the extra charge, slightly shaken. In 14 steps F fell by 8.45 eV, E0 ended at −670.1636 eV, and the largest force ended at 0.029 eV/Å. The cell's moment is −4.00 μB, against 0.00 without the defect. The relaxation and the second sampling of k took 36 min of wall time on 16 CPU cores.

Its atoms are H 1 to 32, N 33 to 49, Ni 50 to 65 and Br 66 to 81. These are the relaxed atoms nearest to the defect, and any others that moved far, with the moments that VASP found in their spheres.

| Atom | From the defect (Å) | Offset x, y, z (Å) | Moved (Å) | Moment (μB) |
|---|---|---|---|---|
| N49 (the defect's) | 0.00 | 0.00 0.00 0.00 |  | 0.01 |
| Br73 | 1.94 | 0.09 0.10 1.93 | 0.63 | −0.01 |
| Ni52 | 1.99 | 0.08 −1.88 −0.66 | 0.23 | 0.07 |
| Ni50 | 1.99 | −1.88 0.09 −0.66 | 0.23 | 0.07 |
| Ni63 | 2.18 | 2.05 0.11 −0.73 | 0.35 | 1.63 |
| Ni65 | 2.19 | 0.11 2.06 −0.73 | 0.35 | 1.63 |
| N36 | 2.64 | −1.82 −1.82 −0.62 | 0.15 | −0.01 |
| N43 | 2.77 | 1.99 −1.82 −0.60 | 0.16 | 0.01 |
| N41 | 2.77 | −1.82 2.00 −0.60 | 0.16 | 0.01 |
| Br71 | 2.78 | 0.30 0.30 −2.75 | 0.55 | 0.11 |
| N38 | 2.94 | 2.04 2.04 −0.57 | 0.12 | 0.02 |
| H4 | 3.11 | −2.20 −2.19 0.25 | 0.11 | 0.00 |
| H24 | 3.23 | 2.37 −2.17 0.28 | 0.18 | 0.00 |
| H31 | 3.23 | −2.18 2.37 0.28 | 0.18 | 0.00 |

These pairs are much closer than any of their kind in the perfect crystal: Br–N at 1.94 Å.

VASP's levels round the last filled one were these, in eV.

```
 spin component 1
 k-point     1 :       0.2300   -0.2300    0.2500
  band No.  band energies     occupation
    188       1.8542      1.00000
    189       1.9545      1.00000
    190       2.0364      1.00000
    191       2.1010      1.00000
    192       2.3159      1.00000
    193       2.3633      1.00000
    194       4.0472      0.00000
    195       4.0962      0.00000
    196       4.1893      0.00000
    197       4.2616      0.00000
    198       4.2938      0.00000
    199       4.3198      0.00000
 spin component 2
 k-point     1 :       0.2300   -0.2300    0.2500
  band No.  band energies     occupation
    192       1.8517      1.00000
    193       1.9068      1.00000
    194       1.9826      1.00000
    195       2.0993      1.00000
    196       2.3841      1.00000
    197       2.3930      1.00000
    198       4.0041      0.00000
    199       4.2144      0.00000
    200       4.2479      0.00000
    201       4.2810      0.00000
    202       4.4822      0.00000
    203       4.5488      0.00000
```

The mean potential at the atoms differs from the perfect cell's so that −0.071 eV is added to each, and the perfect cell's highest filled level, 1.890 eV, is taken away. The shares are from VASP's projections on the atoms.

| Spin | Band | Level (eV) | Filling | Atoms spanned | Largest shares |
|---|---|---|---|---|---|
| up | 191 | 0.14 | 1.00 | 14.2 | Ni63 13%, Ni65 12%, N38 9% |
| up | 192 | 0.35 | 1.00 | 3.8 | Ni52 36%, Ni50 33%, N36 12% |
| up | 193 | 0.40 | 1.00 | 6.9 | Ni50 27%, Ni52 24%, Br71 5% |
| up | 194 | 2.09 | 0.00 | 8.1 | Ni62 19%, Ni64 16%, Ni51 13% |
| down | 195 | 0.14 | 1.00 | 15.7 | Ni52 11%, Ni50 11%, Ni63 9% |
| down | 196 | 0.42 | 1.00 | 5.7 | Ni50 31%, Ni52 21%, N49 15% |
| down | 197 | 0.43 | 1.00 | 5.6 | Ni52 31%, Ni50 22%, N49 15% |
| down | 198 | 2.04 | 0.00 | 4.4 | Ni55 24%, Ni57 24%, Ni60 24% |

But the nominal charges don't describe this state. The highest filled orbital is led by Ni52, where an electron's potential energy has changed by +1.8 eV, so that ion has been reduced.

VASP's potentials at the atoms were these, in eV.

```
       1 -37.9537       2 -37.9198       3 -38.0395       4 -37.9245       5 -38.0382
       6 -37.9072       7 -38.0304       8 -38.0286       9 -37.8786      10 -37.8352
      11 -37.9856      12 -37.8361      13 -37.9901      14 -37.9779      15 -38.0254
      16 -38.0368      17 -37.9894      18 -37.9986      19 -37.8886      20 -37.9956
      21 -37.8961      22 -38.0167      23 -37.9404      24 -37.9297      25 -38.0378
      26 -38.0431      27 -37.9547      28 -38.0606      29 -37.9531      30 -37.9472
      31 -37.9279      32 -37.9367      33 -68.2737      34 -68.2299      35 -68.2672
      36 -68.1667      37 -68.2073      38 -67.9959      39 -68.2078      40 -68.1079
      41 -68.1130      42 -68.1703      43 -68.1138      44 -68.2410      45 -68.2084
      46 -68.2803      47 -68.2143      48 -68.2467      49 -68.7622      50 -92.8816
      51 -94.7015      52 -92.8855      53 -94.7008      54 -94.6445      55 -94.7494
      56 -94.6471      57 -94.7481      58 -94.7446      59 -94.6423      60 -94.7470
      61 -94.6478      62 -94.7214      63 -94.2043      64 -94.7183      65 -94.2075
      66 -67.7397      67 -67.6775      68 -67.7361      69 -67.7116      70 -67.9885
      71 -67.2181      72 -67.9846      73 -68.1527      74 -67.7748      75 -67.6622
      76 -67.7760      77 -67.7117      78 -67.8728      79 -67.7948      80 -67.8696
      81 -67.7733
```

The point-charge model gives +0.285 eV for the images. Beyond 5.53 Å the 28 far atoms' potentials differ from the model's by −0.065 V, with a scatter of 0.034 V. So E_corr = 0.285 − (−1)(−0.065) = +0.220 eV.

E_defect − E_perfect = −670.1636 − (−668.4000) = −1.764 eV.

With the second sampling of k the same atoms gave this.

```
   1 F= -.67015267E+03 E0= -.67015267E+03  d E =-.789546E-11  mag=    -4.0000
```

There the difference is −670.1527 − (−668.3946) = −1.758 eV. The error bar is √(0.006² + 0.034² + 0.001²), which is rounded to 0.04 eV.

Against the pure elements, with E_F = 0, E_f = −1.764 + (0.220) − (−8.919) + (−1)(2.018) = 5.36 ± 0.04 eV. It becomes 5.36 − (0.03) = 5.33 eV when fixed by the rival phases.

##### Charge −2

VASP printed this energy after each step of the relaxation, in eV, and then these last iterations.

```
   1 F= -.65846980E+03 E0= -.65846414E+03  d E =-.113239E-01  mag=    -6.3959
   1 F= -.66293515E+03 E0= -.66292931E+03  d E =-.662935E+03  mag=    -8.2283
   2 F= -.66471025E+03 E0= -.66470468E+03  d E =-.664710E+03  mag=    -8.2086
   3 F= -.66583558E+03 E0= -.66582998E+03  d E =-.665836E+03  mag=    -7.9463
   4 F= -.66594966E+03 E0= -.66594409E+03  d E =-.665950E+03  mag=    -7.8698
   5 F= -.66601364E+03 E0= -.66600804E+03  d E =-.666014E+03  mag=    -7.9100
   6 F= -.66603934E+03 E0= -.66603381E+03  d E =-.666039E+03  mag=    -7.8439
   7 F= -.66605644E+03 E0= -.66605094E+03  d E =-.666056E+03  mag=    -7.8210
   8 F= -.66606053E+03 E0= -.66605497E+03  d E =-.666061E+03  mag=    -7.8532
   9 F= -.66606325E+03 E0= -.66605771E+03  d E =-.666063E+03  mag=    -7.8503
  10 F= -.66606371E+03 E0= -.66605819E+03  d E =-.666064E+03  mag=    -7.8304
  11 F= -.66606454E+03 E0= -.66605904E+03  d E =-.666065E+03  mag=    -7.8248
  12 F= -.66606461E+03 E0= -.66605918E+03  d E =-.666065E+03  mag=    -7.8180
  13 F= -.66606555E+03 E0= -.66606004E+03  d E =-.666066E+03  mag=    -7.8259
   1 F= -.66606572E+03 E0= -.66606030E+03  d E =-.108437E-01  mag=    -7.8487

       N       E                     dE             d eps       ncg     rms          rms(c)
...
DAV:   9    -0.666066410846E+03    0.17552E-02   -0.26432E-03  1112   0.421E-01    0.210E+00
DAV:  10    -0.666065409038E+03    0.10018E-02   -0.43968E-04   576   0.217E-01    0.203E+00
DAV:  11    -0.666063623188E+03    0.17859E-02   -0.10692E-03   896   0.519E-01    0.140E+00
DAV:  12    -0.666063865167E+03   -0.24198E-03   -0.48102E-03  1224   0.962E-01    0.392E-01
DAV:  13    -0.666065701971E+03   -0.18368E-02   -0.38728E-03  1112   0.424E-01    0.151E-01
DAV:  14    -0.666065722236E+03   -0.20265E-04   -0.21788E-04   464   0.856E-02
   1 F= -.66606572E+03 E0= -.66606030E+03  d E =-.108437E-01  mag=    -7.8487

  free  energy   TOTEN  =      -666.06572224 eV
  energy  without entropy=     -666.05487849  energy(sigma->0) =     -666.06030036
```

It started from PET-MAD's structure, with the bonds round one or two ions bent to hold the extra charge, slightly shaken. In 15 steps F fell by 7.60 eV, E0 ended at −666.0603 eV, and the largest force ended at 0.025 eV/Å. The cell's moment is −7.78 μB, against 0.00 without the defect. The relaxation and the second sampling of k took 41 min of wall time on 16 CPU cores.

Its atoms are H 1 to 32, N 33 to 49, Ni 50 to 65 and Br 66 to 81. These are the relaxed atoms nearest to the defect, and any others that moved far, with the moments that VASP found in their spheres.

| Atom | From the defect (Å) | Offset x, y, z (Å) | Moved (Å) | Moment (μB) |
|---|---|---|---|---|
| N49 (the defect's) | 0.00 | 0.00 0.00 0.00 |  | −0.07 |
| Br73 | 1.94 | −0.08 0.11 1.93 | 0.61 | −0.01 |
| Ni52 | 1.99 | −0.09 −1.87 −0.65 | 0.24 | 0.08 |
| Ni63 | 1.99 | 1.87 0.10 −0.68 | 0.27 | −0.07 |
| Ni50 | 2.19 | −2.05 0.12 −0.76 | 0.40 | −1.67 |
| Ni65 | 2.20 | −0.12 2.07 −0.73 | 0.36 | 1.63 |
| N43 | 2.63 | 1.81 −1.80 −0.62 | 0.17 | 0.00 |
| N36 | 2.76 | −2.00 −1.81 −0.60 | 0.18 | −0.02 |
| N38 | 2.77 | 1.81 2.00 −0.61 | 0.18 | 0.02 |
| Br71 | 2.79 | −0.34 0.32 −2.75 | 0.58 | 0.02 |
| N41 | 2.96 | −2.05 2.05 −0.56 | 0.13 | −0.01 |
| H24 | 3.08 | 2.19 −2.15 0.26 | 0.13 | 0.00 |
| H4 | 3.21 | −2.38 −2.14 0.28 | 0.20 | 0.00 |
| H9 | 3.22 | 2.17 2.36 0.27 | 0.21 | 0.00 |

On the way, 1 of the magnetic ions' moments turned over, so this energy also has that change of spin order in it.

These pairs are much closer than any of their kind in the perfect crystal: Br–N at 1.94 Å.

VASP's levels round the last filled one were these, in eV.

```
 spin component 1
 k-point     1 :       0.2300   -0.2300    0.2500
  band No.  band energies     occupation
    187       1.9437      1.00000
    188       2.0007      1.00000
    189       2.0515      1.00000
    190       2.2591      1.00000
    191       2.3495      1.00000
    192       4.0190      0.61155
    193       4.0766      0.00008
    194       4.1513      0.00000
    195       4.2345      0.00000
    196       4.2673      0.00000
    197       4.3011      0.00000
    198       4.3290      0.00000
 spin component 2
 k-point     1 :       0.2300   -0.2300    0.2500
  band No.  band energies     occupation
    194       1.9368      1.00000
    195       1.9803      1.00000
    196       2.0418      1.00000
    197       2.1093      1.00000
    198       2.3182      1.00000
    199       2.5246      1.00000
    200       4.0270      0.38837
    201       4.2361      0.00000
    202       4.2736      0.00000
    203       4.3039      0.00000
    204       4.4359      0.00000
    205       4.6573      0.00000
```

The mean potential at the atoms differs from the perfect cell's so that −0.103 eV is added to each, and the perfect cell's highest filled level, 1.890 eV, is taken away. The shares are from VASP's projections on the atoms.

| Spin | Band | Level (eV) | Filling | Atoms spanned | Largest shares |
|---|---|---|---|---|---|
| up | 190 | 0.27 | 1.00 | 3.9 | Ni52 48%, Ni63 13%, Br66 6% |
| up | 191 | 0.36 | 1.00 | 2.8 | Ni63 58%, Ni52 9%, N43 8% |
| up | 192 | 2.03 | 0.61 | 7.7 | Ni56 20%, Ni51 18%, Ni61 14% |
| up | 193 | 2.08 | 0.00 | 8.4 | Ni61 16%, Ni56 16%, Ni62 15% |
| down | 197 | 0.12 | 1.00 | 26.6 | Ni54 8%, N37 7%, Ni63 6% |
| down | 198 | 0.32 | 1.00 | 4.4 | Ni52 45%, N49 12%, Ni65 6% |
| down | 199 | 0.53 | 1.00 | 4.8 | Ni63 39%, N49 20%, Ni50 10% |
| down | 200 | 2.03 | 0.39 | 4.4 | Ni57 25%, Ni60 25%, Ni58 24% |

The defect, or an ion beside it, has given up one or more of the electrons that its nominal charge would keep. The orbital that holds the electron, or part of it, spans 4.4 atoms and lies near the conduction band's edge, so the electron has gone to the band. From this start the defect doesn't localise that carrier, so this isn't counted as a charge state of its own. The carrier is taken as free, which leaves out any weaker binding.

##### Charge −3

VASP printed this energy after each step of the relaxation, in eV, and then these last iterations.

```
   1 F= -.65552099E+03 E0= -.65552099E+03  d E =-.707180E-05  mag=     0.0000
   1 F= -.65944401E+03 E0= -.65944120E+03  d E =-.561263E-02  mag=    -0.0000
   1 F= -.66126489E+03 E0= -.66126333E+03  d E =-.312139E-02  mag=     0.0000
   1 F= -.66225555E+03 E0= -.66225448E+03  d E =-.213580E-02  mag=    -0.0000
   1 F= -.66239168E+03 E0= -.66239050E+03  d E =-.236275E-02  mag=    -0.0000
   1 F= -.66246591E+03 E0= -.66246483E+03  d E =-.215697E-02  mag=     0.0000
   1 F= -.66247607E+03 E0= -.66247498E+03  d E =-.218673E-02  mag=     0.0000
   1 F= -.66248377E+03 E0= -.66248268E+03  d E =-.217020E-02  mag=     0.0000
   1 F= -.66248780E+03 E0= -.66248672E+03  d E =-.216156E-02  mag=     0.0000

       N       E                     dE             d eps       ncg     rms          rms(c)
...
DAV:   8    -0.662489233981E+03    0.13711E-02   -0.12915E-02  1120   0.108E+00    0.649E-01
DAV:   9    -0.662488418865E+03    0.81512E-03   -0.10113E-02  1232   0.654E-01    0.516E-01
DAV:  10    -0.662488144327E+03    0.27454E-03   -0.74902E-03  1296   0.583E-01    0.495E-01
DAV:  11    -0.662487733060E+03    0.41127E-03   -0.36736E-03  1216   0.662E-01    0.215E-01
DAV:  12    -0.662487805506E+03   -0.72446E-04   -0.20442E-03  1024   0.258E-01    0.170E-01
DAV:  13    -0.662487804370E+03    0.11363E-05   -0.11451E-03   760   0.303E-01
   1 F= -.66248780E+03 E0= -.66248672E+03  d E =-.216156E-02  mag=     0.0000

  free  energy   TOTEN  =      -662.48780437 eV
  energy  without entropy=     -662.48564281  energy(sigma->0) =     -662.48672359
```

It started from PET-MAD's structure, slightly shaken. In 9 steps F fell by 6.97 eV, E0 ended at −662.4867 eV, and the largest force ended at 0.037 eV/Å. The cell's moment is 0.00 μB, against 0.00 without the defect. The relaxation and the second sampling of k took 119 min of wall time on 16 CPU cores.

Its atoms are H 1 to 32, N 33 to 49, Ni 50 to 65 and Br 66 to 81. These are the relaxed atoms nearest to the defect, and any others that moved far, with the moments that VASP found in their spheres.

| Atom | From the defect (Å) | Offset x, y, z (Å) | Moved (Å) | Moment (μB) |
|---|---|---|---|---|
| N49 (the defect's) | 0.00 | 0.00 0.00 0.00 |  | 0.31 |
| Br73 | 1.90 | 0.00 0.01 1.90 | 0.82 | 0.01 |
| Ni52 | 2.14 | 0.00 −1.99 −0.78 | 0.17 | 1.65 |
| Ni65 | 2.14 | 0.00 1.99 −0.79 | 0.18 | 1.65 |
| Ni50 | 2.14 | −2.00 0.00 −0.78 | 0.16 | 1.65 |
| Ni63 | 2.15 | 2.00 0.00 −0.78 | 0.17 | 1.65 |
| Br71 | 2.78 | 0.01 0.01 −2.78 | 0.30 | 0.13 |
| N36 | 2.87 | −1.95 −1.95 −0.79 | 0.09 | 0.04 |
| N43 | 2.87 | 1.95 −1.95 −0.78 | 0.08 | 0.04 |
| N41 | 2.87 | −1.95 1.95 −0.78 | 0.08 | 0.04 |
| N38 | 2.87 | 1.95 1.95 −0.78 | 0.08 | 0.04 |
| H2 | 3.32 | −1.67 −1.66 2.33 | 0.08 | 0.00 |
| H29 | 3.33 | 1.69 −1.66 2.34 | 0.08 | 0.00 |
| H14 | 3.33 | 1.69 1.67 2.32 | 0.07 | 0.00 |

These pairs are much closer than any of their kind in the perfect crystal: Br–N at 1.90 Å.

VASP's levels round the last filled one were these, in eV.

```
 spin component 1
 k-point     1 :       0.2300   -0.2300    0.2500
  band No.  band energies     occupation
    191       2.1050      1.00000
    192       2.1469      1.00000
    193       2.1921      1.00000
    194       2.7836      1.00000
    195       2.8091      1.00000
    196       4.0112      0.96547
    197       4.0626      0.03453
    198       4.1627      0.00000
    199       4.2639      0.00000
    200       4.2718      0.00000
    201       4.2919      0.00000
    202       4.3398      0.00000
 spin component 2
 k-point     1 :       0.2300   -0.2300    0.2500
  band No.  band energies     occupation
    191       1.9597      1.00000
    192       2.0013      1.00000
    193       2.0540      1.00000
    194       2.1164      1.00000
    195       2.1809      1.00000
    196       4.0575      1.00000
    197       4.2851      0.00000
    198       4.2975      0.00000
    199       4.3196      0.00000
    200       4.3649      0.00000
    201       4.5571      0.00000
    202       4.5812      0.00000
```

The mean potential at the atoms differs from the perfect cell's so that −0.148 eV is added to each, and the perfect cell's highest filled level, 1.890 eV, is taken away. The shares are from VASP's projections on the atoms.

| Spin | Band | Level (eV) | Filling | Atoms spanned | Largest shares |
|---|---|---|---|---|---|
| up | 192 | 0.11 | 1.00 | 11.8 | Ni57 14%, Ni55 12%, N46 12% |
| up | 193 | 0.15 | 1.00 | 13.2 | Ni58 12%, Ni55 12%, Ni57 11% |
| up | 194 | 0.75 | 1.00 | 7.3 | N49 31%, Br73 9%, Ni50 9% |
| up | 195 | 0.77 | 1.00 | 7.8 | N49 30%, Ni52 9%, Br73 9% |
| up | 196 | 1.97 | 0.97 | 8.6 | Ni54 14%, Ni51 13%, Ni62 13% |
| up | 197 | 2.03 | 0.03 | 8.8 | Ni61 12%, Ni64 12%, Ni62 12% |
| down | 195 | 0.14 | 1.00 | 33.5 | Ni51 5%, N37 5%, N39 5% |
| down | 196 | 2.02 | 1.00 | 4.4 | Ni58 25%, Ni55 24%, Ni57 24% |
| down | 197 | 2.25 | 0.00 | 4.2 | Ni57 33%, Ni58 33%, Ni60 10% |

The defect, or an ion beside it, has given up one or more of the electrons that its nominal charge would keep. The orbital that holds the electron, or part of it, spans 4.4 atoms and lies near the conduction band's edge, so the electron has gone to the band. From this start the defect doesn't localise that carrier, so this isn't counted as a charge state of its own. The carrier is taken as free, which leaves out any weaker binding.

##### Its transition levels

Its lowest states cross where E_F = (5.36 − (4.05))/1 = 1.31 eV, from 0 to −1.

#### The N-on-Br antisite, on site Br2

##### Charge 0

VASP printed this energy after each step of the relaxation, in eV, and then these last iterations.

```
   1 F= -.65280604E+03 E0= -.65280604E+03  d E =-.226285E-18  mag=     1.9995
   1 F= -.65625933E+03 E0= -.65625933E+03  d E =-.656259E+03  mag=     2.0000
   2 F= -.65779180E+03 E0= -.65779180E+03  d E =-.657792E+03  mag=     2.0001
   3 F= -.65832759E+03 E0= -.65832759E+03  d E =-.658328E+03  mag=     2.0000
   4 F= -.65848334E+03 E0= -.65848334E+03  d E =-.658483E+03  mag=     2.0003
   5 F= -.65854481E+03 E0= -.65854481E+03  d E =-.658545E+03  mag=     2.0004
   6 F= -.65863254E+03 E0= -.65863254E+03  d E =-.658633E+03  mag=     2.0002
   7 F= -.65856738E+03 E0= -.65856738E+03  d E =-.658567E+03  mag=     1.9998
   8 F= -.65862057E+03 E0= -.65862057E+03  d E =-.658621E+03  mag=     1.9997
   1 F= -.65884655E+03 E0= -.65884655E+03  d E =-.126494E-23  mag=     2.0000
   1 F= -.65887674E+03 E0= -.65887674E+03  d E =-.194460E-16  mag=     2.0000
   1 F= -.65894454E+03 E0= -.65894454E+03  d E =-.255256E-15  mag=     2.0000
   1 F= -.65904708E+03 E0= -.65904708E+03  d E =-.532906E-14  mag=     2.0000
   1 F= -.65915606E+03 E0= -.65915606E+03  d E =-.538672E-18  mag=     2.0000
   1 F= -.65923280E+03 E0= -.65923280E+03  d E =-.277061E-12  mag=     2.0000
   1 F= -.65927682E+03 E0= -.65927682E+03  d E =-.118060E-13  mag=     2.0000
   1 F= -.65929114E+03 E0= -.65929114E+03  d E =-.438108E-19  mag=     2.0000
   1 F= -.65931239E+03 E0= -.65931239E+03  d E =-.574423E-18  mag=     2.0000
   1 F= -.65932257E+03 E0= -.65932257E+03  d E =-.984845E-20  mag=     2.0000
   1 F= -.65933907E+03 E0= -.65933907E+03  d E =-.551952E-17  mag=     2.0000
   1 F= -.65935096E+03 E0= -.65935096E+03  d E =-.506411E-13  mag=     1.9986
   1 F= -.65936298E+03 E0= -.65936298E+03  d E =-.281743E-11  mag=     2.0000
   1 F= -.65936887E+03 E0= -.65936887E+03  d E =-.261448E-11  mag=     2.0000
   1 F= -.65937553E+03 E0= -.65937553E+03  d E =-.273822E-27  mag=     2.0000
   1 F= -.65937361E+03 E0= -.65937361E+03  d E =-.144209E-12  mag=     1.9997
   1 F= -.65938721E+03 E0= -.65938721E+03  d E =-.351007E-16  mag=     2.0000

       N       E                     dE             d eps       ncg     rms          rms(c)
...
DAV:   7    -0.659389295450E+03    0.51430E-02   -0.16374E-02  1400   0.694E-01    0.862E-01
DAV:   8    -0.659387193673E+03    0.21018E-02   -0.23447E-02  1160   0.572E-01    0.459E-01
DAV:   9    -0.659387326483E+03   -0.13281E-03   -0.55938E-03   992   0.300E-01    0.293E-01
DAV:  10    -0.659387027352E+03    0.29913E-03   -0.21805E-03  1112   0.183E-01    0.196E-01
DAV:  11    -0.659387165238E+03   -0.13789E-03   -0.19745E-03  1128   0.179E-01    0.995E-02
DAV:  12    -0.659387212804E+03   -0.47566E-04   -0.55088E-04   648   0.990E-02
   1 F= -.65938721E+03 E0= -.65938721E+03  d E =-.351007E-16  mag=     2.0000

  free  energy   TOTEN  =      -659.38721280 eV
  energy  without entropy=     -659.38721280  energy(sigma->0) =     -659.38721280
```

It has 2 holes more than the nominal charges would give. It started from PET-MAD's structure, slightly shaken. In 26 steps F fell by 6.58 eV, E0 ended at −659.3872 eV, and the largest force ended at 0.134 eV/Å. The cell's moment is 2.00 μB, against 0.00 without the defect. The relaxation and the second sampling of k took 91 min of wall time on 16 CPU cores.

Its atoms are H 1 to 32, N 33 to 49, Ni 50 to 65 and Br 66 to 80. These are the relaxed atoms nearest to the defect, and any others that moved far, with the moments that VASP found in their spheres.

| Atom | From the defect (Å) | Offset x, y, z (Å) | Moved (Å) | Moment (μB) |
|---|---|---|---|---|
| N37 (the defect's) | 0.00 | 0.00 0.00 0.00 | 0.96 | 0.43 |
| Ni62 | 1.90 | −1.64 −0.16 0.95 | 0.16 | −1.13 |
| Ni61 | 1.98 | 0.49 1.63 1.00 | 0.31 | −1.38 |
| Ni64 | 2.01 | 0.56 −1.73 0.85 | 0.68 | −1.60 |
| N46 | 2.50 | −1.42 1.72 1.13 | 0.10 | 0.03 |
| H8 | 2.52 | −1.07 1.37 −1.82 | 0.09 | 0.00 |
| N49 | 2.62 | −1.37 −2.04 0.92 | 0.20 | 0.00 |
| H9 | 2.86 | −1.05 −1.85 −1.91 | 0.05 | 0.00 |
| H13 | 2.91 | −1.82 2.24 0.34 | 0.12 | 0.00 |
| H14 | 3.07 | −1.76 −2.51 0.11 | 0.19 | 0.00 |
| N43 | 3.07 | 2.44 1.61 0.94 | 0.19 | −0.01 |
| Br76 | 3.07 | 0.68 −0.25 2.98 | 0.16 | −0.14 |
| Ni59 | 3.19 | 2.96 −0.23 1.15 | 0.24 | −1.66 |
| H4 | 3.25 | 2.24 1.35 −1.92 | 0.09 | 0.00 |
| H32 | 4.15 | 2.63 −2.68 1.77 | 0.38 | 0.00 |

VASP's levels round the last filled one were these, in eV.

```
 spin component 1
 k-point     1 :       0.2300   -0.2300    0.2500
  band No.  band energies     occupation
    187       1.4457      1.00000
    188       1.5622      1.00000
    189       1.6386      1.00000
    190       1.7259      1.00000
    191       1.7471      1.00000
    192       1.8213      1.00000
    193       3.5890      0.00000
    194       3.7902      0.00000
    195       3.8790      0.00000
    196       3.9611      0.00000
    197       4.1241      0.00000
    198       4.1597      0.00000
 spin component 2
 k-point     1 :       0.2300   -0.2300    0.2500
  band No.  band energies     occupation
    185       1.2348      1.00000
    186       1.5548      1.00000
    187       1.6346      1.00000
    188       1.6856      1.00000
    189       1.7838      1.00000
    190       2.2269      1.00000
    191       3.1362      0.00000
    192       3.5406      0.00000
    193       3.8880      0.00000
    194       3.9534      0.00000
    195       4.0400      0.00000
    196       4.1094      0.00000
```

The mean potential at the atoms differs from the perfect cell's so that +0.177 eV is added to each, and the perfect cell's highest filled level, 1.890 eV, is taken away. The shares are from VASP's projections on the atoms.

| Spin | Band | Level (eV) | Filling | Atoms spanned | Largest shares |
|---|---|---|---|---|---|
| up | 192 | 0.11 | 1.00 | 12.9 | N35 15%, Ni55 15%, Ni60 11% |
| up | 193 | 1.88 | 0.00 | 1.8 | Ni62 75%, Br73 5%, Ni59 5% |
| down | 190 | 0.51 | 1.00 | 4.3 | N37 42%, Ni64 20%, Ni62 8% |
| down | 191 | 1.42 | 0.00 | 4.7 | N37 37%, Ni61 22%, Ni62 11% |
| down | 192 | 1.83 | 0.00 | 4.1 | N37 39%, Ni62 28%, N46 6% |

E_defect − E_perfect = −659.3872 − (−668.4000) = 9.013 eV.

With the second sampling of k the same atoms gave this.

```
   1 F= -.65938222E+03 E0= -.65938222E+03  d E =-.588226E-14  mag=     2.0000
```

There the difference is −659.3822 − (−668.3946) = 9.012 eV. The error bar is √(0.000² + 0.018²), which is rounded to 0.02 eV.

Against the pure elements, with E_F = 0, E_f = 9.013 + (−13.063) − (−8.919) = 4.87 ± 0.02 eV. It becomes 4.87 + (−1.35) − (0.03) = 3.49 eV when fixed by the rival phases.

##### Charge −1

VASP printed this energy after each step of the relaxation, in eV, and then these last iterations.

```
   1 F= -.65250215E+03 E0= -.65249710E+03  d E =-.100944E-01  mag=     1.7568
   1 F= -.65442782E+03 E0= -.65442160E+03  d E =-.654428E+03  mag=     1.5728
   2 F= -.65543804E+03 E0= -.65543804E+03  d E =-.655438E+03  mag=     1.0000
   3 F= -.65611277E+03 E0= -.65611277E+03  d E =-.656113E+03  mag=     1.0000
   4 F= -.65619337E+03 E0= -.65619337E+03  d E =-.656193E+03  mag=     1.0000
   5 F= -.65641485E+03 E0= -.65641485E+03  d E =-.656415E+03  mag=     1.0000
   6 F= -.65643775E+03 E0= -.65643775E+03  d E =-.656438E+03  mag=     1.0000
   7 F= -.65653324E+03 E0= -.65653324E+03  d E =-.656533E+03  mag=     1.0000
   8 F= -.65655688E+03 E0= -.65655688E+03  d E =-.656557E+03  mag=     1.0000
   9 F= -.65658058E+03 E0= -.65658058E+03  d E =-.656581E+03  mag=     1.0000
  10 F= -.65658380E+03 E0= -.65658380E+03  d E =-.656584E+03  mag=     1.0000
  11 F= -.65658673E+03 E0= -.65658673E+03  d E =-.656587E+03  mag=     1.0000
  12 F= -.65658455E+03 E0= -.65658455E+03  d E =-.656585E+03  mag=     1.0000
  13 F= -.65658824E+03 E0= -.65658824E+03  d E =-.656588E+03  mag=     1.0000
  14 F= -.65658851E+03 E0= -.65658851E+03  d E =-.656589E+03  mag=     1.0000
  15 F= -.65659018E+03 E0= -.65659018E+03  d E =-.656590E+03  mag=     1.0000
  16 F= -.65658940E+03 E0= -.65658940E+03  d E =-.656589E+03  mag=     1.0000
  17 F= -.65658867E+03 E0= -.65658867E+03  d E =-.656589E+03  mag=     1.0000
  18 F= -.65658769E+03 E0= -.65658769E+03  d E =-.656588E+03  mag=     1.0000
   1 F= -.65658891E+03 E0= -.65658891E+03  d E =-.492374E-12  mag=     1.0000

       N       E                     dE             d eps       ncg     rms          rms(c)
DAV:   1    -0.656588910501E+03   -0.65659E+03   -0.67461E-05   420   0.502E-02    0.215E-02
DAV:   2    -0.656588914167E+03   -0.36660E-05   -0.29243E-05   416   0.201E-02    0.160E-02
DAV:   3    -0.656588914732E+03   -0.56482E-06   -0.89943E-06   408   0.842E-03
   1 F= -.65658891E+03 E0= -.65658891E+03  d E =-.492374E-12  mag=     1.0000

  free  energy   TOTEN  =      -656.58891473 eV
  energy  without entropy=     -656.58891473  energy(sigma->0) =     -656.58891473
```

It has 1 hole more than the nominal charges would give. It started from the perfect crystal's positions, with the bonds round one or two ions bent to hold the extra charge, slightly shaken. In 20 steps F fell by 4.09 eV, E0 ended at −656.5889 eV, and the largest force ended at 0.070 eV/Å. The cell's moment is 1.00 μB, against 0.00 without the defect. The relaxation and the second sampling of k took 103 min of wall time on 16 CPU cores.

Its atoms are H 1 to 32, N 33 to 49, Ni 50 to 65 and Br 66 to 80. These are the relaxed atoms nearest to the defect, and any others that moved far, with the moments that VASP found in their spheres.

| Atom | From the defect (Å) | Offset x, y, z (Å) | Moved (Å) | Moment (μB) |
|---|---|---|---|---|
| N37 (the defect's) | 0.00 | 0.00 0.00 0.00 | 0.66 | 0.25 |
| Ni61 | 2.12 | 0.00 1.93 0.89 | 0.33 | −1.64 |
| Ni59 | 2.12 | 1.93 0.00 0.89 | 0.33 | −1.64 |
| Ni62 | 2.13 | −1.93 0.00 0.91 | 0.30 | −1.64 |
| Ni64 | 2.14 | 0.00 −1.94 0.91 | 0.30 | −1.64 |
| H9 | 2.92 | −1.65 −1.65 −1.76 | 0.08 | 0.00 |
| H8 | 2.92 | −1.65 1.66 −1.76 | 0.08 | 0.00 |
| N43 | 2.93 | 1.94 1.94 1.03 | 0.10 | −0.03 |
| H15 | 2.93 | 1.66 −1.66 −1.76 | 0.08 | 0.00 |
| N46 | 2.93 | −1.94 1.94 1.04 | 0.08 | −0.03 |
| H4 | 2.93 | 1.66 1.66 −1.76 | 0.08 | 0.00 |
| N48 | 2.94 | 1.94 −1.94 1.04 | 0.08 | −0.03 |
| N49 | 2.94 | −1.94 −1.94 1.05 | 0.08 | −0.03 |
| Br76 | 2.94 | 0.01 0.01 2.94 | 0.04 | −0.09 |

VASP's levels round the last filled one were these, in eV.

```
 spin component 1
 k-point     1 :       0.2300   -0.2300    0.2500
  band No.  band energies     occupation
    187       1.6380      1.00000
    188       1.6623      1.00000
    189       1.6763      1.00000
    190       1.7237      1.00000
    191       1.7567      1.00000
    192       2.0761      1.00000
    193       3.8080      0.00000
    194       4.0113      0.00000
    195       4.0428      0.00000
    196       4.0639      0.00000
    197       4.2452      0.00000
    198       4.2915      0.00000
 spin component 2
 k-point     1 :       0.2300   -0.2300    0.2500
  band No.  band energies     occupation
    186       1.5417      1.00000
    187       1.5665      1.00000
    188       1.7044      1.00000
    189       1.7121      1.00000
    190       2.6806      1.00000
    191       2.6899      1.00000
    192       3.8421      0.00000
    193       3.8936      0.00000
    194       3.9912      0.00000
    195       4.0910      0.00000
    196       4.0979      0.00000
    197       4.1214      0.00000
```

The mean potential at the atoms differs from the perfect cell's so that +0.140 eV is added to each, and the perfect cell's highest filled level, 1.890 eV, is taken away. The shares are from VASP's projections on the atoms.

| Spin | Band | Level (eV) | Filling | Atoms spanned | Largest shares |
|---|---|---|---|---|---|
| up | 192 | 0.33 | 1.00 | 10.8 | Ni61 13%, Ni59 13%, Ni62 12% |
| up | 193 | 2.06 | 0.00 | 4.5 | Ni51 25%, Ni53 24%, Ni56 23% |
| down | 190 | 0.93 | 1.00 | 5.3 | N37 38%, Ni61 12%, Ni64 12% |
| down | 191 | 0.94 | 1.00 | 5.3 | N37 38%, Ni59 12%, Ni62 12% |
| down | 192 | 2.09 | 0.00 | 8.6 | Ni58 14%, Ni50 14%, Ni60 12% |

VASP's potentials at the atoms were these, in eV.

```
       1 -38.2259       2 -37.9852       3 -38.1871       4 -38.1765       5 -38.1911
       6 -38.1885       7 -38.2285       8 -38.1716       9 -38.1548      10 -38.1730
      11 -37.9823      12 -38.2157      13 -37.9780      14 -37.9727      15 -38.1783
      16 -38.2301      17 -37.9863      18 -38.2421      19 -38.1373      20 -38.1834
      21 -38.1429      22 -38.1365      23 -37.9858      24 -38.1843      25 -38.1775
      26 -38.1333      27 -38.2509      28 -37.9837      29 -38.2476      30 -38.2374
      31 -38.1879      32 -37.9938      33 -68.4467      34 -68.4870      35 -68.4387
      36 -68.4435      37 -67.2581      38 -68.4908      39 -68.4235      40 -68.4959
      41 -68.4745      42 -68.4135      43 -68.1076      44 -68.4045      45 -68.4061
      46 -68.1128      47 -68.3963      48 -68.1150      49 -68.1059      50 -94.8949
      51 -94.9628      52 -94.8831      53 -94.9600      54 -94.9497      55 -94.8736
      56 -94.9546      57 -94.8830      58 -94.8963      59 -94.3426      60 -94.8901
      61 -94.3374      62 -94.3467      63 -94.8648      64 -94.3532      65 -94.8774
      66 -68.1455      67 -68.1414      68 -67.9876      69 -67.9521      70 -67.8881
      71 -67.9491      72 -67.9089      73 -68.1375      74 -67.9343      75 -68.1421
      76 -67.6848      77 -67.9344      78 -67.8945      79 -67.9361      80 -67.8998
```

The point-charge model gives +0.285 eV for the images. Beyond 5.53 Å the 29 far atoms' potentials differ from the model's by +0.138 V, with a scatter of 0.037 V. So E_corr = 0.285 − (−1)(0.138) = +0.423 eV.

E_defect − E_perfect = −656.5889 − (−668.4000) = 11.811 eV.

With the second sampling of k the same atoms gave this.

```
   1 F= -.65658283E+03 E0= -.65658283E+03  d E =-.423671E-13  mag=     1.0000
```

There the difference is −656.5828 − (−668.3946) = 11.812 eV. The error bar is √(0.001² + 0.037² + 0.007²), which is rounded to 0.04 eV.

Against the pure elements, with E_F = 0, E_f = 11.811 + (0.423) + (−13.063) − (−8.919) + (−1)(2.018) = 6.07 ± 0.04 eV. It becomes 6.07 + (−1.35) − (0.03) = 4.69 eV when fixed by the rival phases.

##### Charge −2

VASP printed this energy after each step of the relaxation, in eV, and then these last iterations.

```
   1 F= -.65076815E+03 E0= -.65076815E+03  d E =-.105057E-08  mag=     0.0000
   1 F= -.65179425E+03 E0= -.65179424E+03  d E =-.651794E+03  mag=    -0.0000
   2 F= -.65246958E+03 E0= -.65246942E+03  d E =-.652470E+03  mag=    -0.0000
   3 F= -.65231920E+03 E0= -.65231861E+03  d E =-.652319E+03  mag=    -0.0000
   4 F= -.65274671E+03 E0= -.65274671E+03  d E =-.652747E+03  mag=    -0.0000
   5 F= -.65275925E+03 E0= -.65275925E+03  d E =-.652759E+03  mag=    -0.0000
   6 F= -.65279766E+03 E0= -.65279766E+03  d E =-.652798E+03  mag=    -0.0000
   7 F= -.65279852E+03 E0= -.65279852E+03  d E =-.652799E+03  mag=    -0.0000
   8 F= -.65279881E+03 E0= -.65279879E+03  d E =-.652799E+03  mag=    -0.0000
   9 F= -.65281253E+03 E0= -.65281253E+03  d E =-.652813E+03  mag=    -0.0000
  10 F= -.65281758E+03 E0= -.65281758E+03  d E =-.652818E+03  mag=    -0.0000
  11 F= -.65282088E+03 E0= -.65282088E+03  d E =-.652821E+03  mag=    -0.0000
  12 F= -.65282248E+03 E0= -.65282248E+03  d E =-.652822E+03  mag=    -0.0000
   1 F= -.65282359E+03 E0= -.65282359E+03  d E =-.145345E-12  mag=    -0.0000

       N       E                     dE             d eps       ncg     rms          rms(c)
...
DAV:   4    -0.652821009354E+03    0.14620E-01   -0.70937E-02  1048   0.101E+00    0.248E-01
DAV:   5    -0.652823945431E+03   -0.29361E-02   -0.31884E-02  1072   0.650E-01    0.301E-01
DAV:   6    -0.652823719127E+03    0.22630E-03   -0.14138E-03   912   0.341E-01    0.202E-01
DAV:   7    -0.652823552388E+03    0.16674E-03   -0.62218E-04   640   0.158E-01    0.187E-01
DAV:   8    -0.652823607023E+03   -0.54635E-04   -0.28999E-03  1128   0.187E-01    0.915E-02
DAV:   9    -0.652823589096E+03    0.17927E-04   -0.32270E-04   504   0.876E-02
   1 F= -.65282359E+03 E0= -.65282359E+03  d E =-.145345E-12  mag=    -0.0000

  free  energy   TOTEN  =      -652.82358910 eV
  energy  without entropy=     -652.82358910  energy(sigma->0) =     -652.82358910
```

At this charge every ion could keep its nominal one. It started from the perfect crystal's positions, slightly shaken. In 14 steps F fell by 2.06 eV, E0 ended at −652.8236 eV, and the largest force ended at 0.029 eV/Å. The cell's moment is 0.00 μB, against 0.00 without the defect. The relaxation and the second sampling of k took 43 min of wall time on 16 CPU cores.

Its atoms are H 1 to 32, N 33 to 49, Ni 50 to 65 and Br 66 to 80. These are the relaxed atoms nearest to the defect, and any others that moved far, with the moments that VASP found in their spheres.

| Atom | From the defect (Å) | Offset x, y, z (Å) | Moved (Å) | Moment (μB) |
|---|---|---|---|---|
| N37 (the defect's) | 0.00 | 0.00 0.00 0.00 | 0.52 | −0.49 |
| Ni64 | 2.09 | 0.00 −1.83 1.00 | 0.40 | −1.59 |
| Ni62 | 2.09 | −1.86 0.00 0.96 | 0.41 | −1.61 |
| Ni61 | 2.09 | 0.00 1.83 1.01 | 0.40 | −1.59 |
| Ni59 | 2.10 | 1.86 0.00 0.97 | 0.41 | −1.61 |
| H8 | 2.81 | −1.62 1.63 −1.62 | 0.10 | 0.00 |
| H9 | 2.81 | −1.62 −1.62 −1.62 | 0.10 | 0.00 |
| H15 | 2.81 | 1.63 −1.62 −1.62 | 0.10 | 0.00 |
| H4 | 2.81 | 1.63 1.62 −1.62 | 0.10 | 0.00 |
| N46 | 2.98 | −1.94 1.94 1.16 | 0.09 | −0.01 |
| N49 | 2.98 | −1.94 −1.94 1.15 | 0.10 | −0.02 |
| N43 | 2.98 | 1.95 1.94 1.16 | 0.10 | −0.02 |
| N48 | 2.98 | 1.94 −1.94 1.16 | 0.10 | −0.01 |
| Br76 | 3.15 | 0.01 0.00 3.15 | 0.11 | −0.14 |

VASP's levels round the last filled one were these, in eV.

```
 spin component 1
 k-point     1 :       0.2300   -0.2300    0.2500
  band No.  band energies     occupation
    187       1.6991      1.00000
    188       1.7284      1.00000
    189       2.5401      1.00000
    190       2.5763      1.00000
    191       2.7912      1.00000
    192       3.4641      1.00000
    193       3.6811      0.00000
    194       3.8921      0.00000
    195       3.9434      0.00000
    196       3.9569      0.00000
    197       4.2336      0.00000
    198       4.3378      0.00000
 spin component 2
 k-point     1 :       0.2300   -0.2300    0.2500
  band No.  band energies     occupation
    187       1.8858      1.00000
    188       1.9503      1.00000
    189       2.2298      1.00000
    190       3.2205      1.00000
    191       3.2758      1.00000
    192       3.4328      1.00000
    193       3.7618      0.00000
    194       3.8110      0.00000
    195       3.9152      0.00000
    196       4.0111      0.00000
    197       4.0277      0.00000
    198       4.0459      0.00000
```

The mean potential at the atoms differs from the perfect cell's so that +0.140 eV is added to each, and the perfect cell's highest filled level, 1.890 eV, is taken away. The shares are from VASP's projections on the atoms.

| Spin | Band | Level (eV) | Filling | Atoms spanned | Largest shares |
|---|---|---|---|---|---|
| up | 189 | 0.79 | 1.00 | 6.5 | Ni61 18%, Ni59 18%, Ni64 17% |
| up | 190 | 0.83 | 1.00 | 6.8 | Ni61 18%, Ni64 18%, N37 17% |
| up | 191 | 1.04 | 1.00 | 7.3 | Ni64 18%, Ni61 17%, Ni62 16% |
| up | 192 | 1.71 | 1.00 | 4.4 | N37 39%, Ni64 15%, Ni61 15% |
| up | 193 | 1.93 | 0.00 | 4.5 | Ni51 24%, Ni53 24%, Ni56 23% |
| down | 187 | 0.14 | 1.00 | 10.3 | N43 14%, N49 14%, Ni59 12% |
| down | 188 | 0.20 | 1.00 | 11.9 | N46 13%, N48 13%, Ni61 12% |
| down | 189 | 0.48 | 1.00 | 8.5 | Ni64 15%, Ni61 14%, Ni62 13% |
| down | 190 | 1.47 | 1.00 | 4.1 | N37 42%, Ni59 18%, Ni62 18% |
| down | 191 | 1.53 | 1.00 | 4.1 | N37 42%, Ni61 18%, Ni64 18% |
| down | 192 | 1.68 | 1.00 | 3.1 | N37 55%, Ni64 8%, Ni61 8% |
| down | 193 | 2.01 | 0.00 | 8.7 | Ni58 14%, Ni55 14%, Ni60 13% |

VASP's potentials at the atoms were these, in eV.

```
       1 -38.3984       2 -37.9038       3 -38.2577       4 -38.0156       5 -38.2585
       6 -38.2453       7 -38.4103       8 -38.0316       9 -38.0141      10 -38.2456
      11 -37.9049      12 -38.3995      13 -37.9105      14 -37.9014      15 -38.0316
      16 -38.4078      17 -37.9066      18 -38.4135      19 -38.2071      20 -38.2985
      21 -38.2027      22 -38.2098      23 -37.9066      24 -38.2993      25 -38.2978
      26 -38.2123      27 -38.4224      28 -37.9053      29 -38.4215      30 -38.4158
      31 -38.2969      32 -37.9049      33 -68.4530      34 -68.6207      35 -68.4431
      36 -68.4321      37 -66.0126      38 -68.6390      39 -68.4329      40 -68.6398
      41 -68.6286      42 -68.4776      43 -67.9346      44 -68.4820      45 -68.4853
      46 -67.9374      47 -68.4866      48 -67.9385      49 -67.9328      50 -94.9211
      51 -95.0585      52 -94.9242      53 -95.0528      54 -95.0532      55 -94.9440
      56 -95.0495      57 -94.9477      58 -94.9442      59 -93.7062      60 -94.9480
      61 -93.5821      62 -93.7070      63 -94.9197      64 -93.5793      65 -94.9223
      66 -68.1733      67 -68.1427      68 -68.0971      69 -67.9728      70 -67.9875
      71 -67.9769      72 -68.0318      73 -68.1771      74 -68.0670      75 -68.1433
      76 -67.4039      77 -67.9792      78 -67.9996      79 -67.9802      80 -68.0458
```

The point-charge model gives +1.140 eV for the images. Beyond 5.53 Å the 29 far atoms' potentials differ from the model's by +0.165 V, with a scatter of 0.072 V. So E_corr = 1.140 − (−2)(0.165) = +1.469 eV.

E_defect − E_perfect = −652.8236 − (−668.4000) = 15.576 eV.

With the second sampling of k the same atoms gave this.

```
   1 F= -.65203679E+03 E0= -.65203679E+03  d E =-.418280E-13  mag=     0.0000
```

There the difference is −652.0368 − (−668.3946) = 16.358 eV. The error bar is √(0.781² + 0.143² + 0.001²), which is rounded to 0.80 eV.

Against the pure elements, with E_F = 0, E_f = 15.576 + (1.469) + (−13.063) − (−8.919) + (−2)(2.018) = 8.87 ± 0.80 eV. It becomes 8.87 + (−1.35) − (0.03) = 7.49 eV when fixed by the rival phases.

##### Its transition levels

Its lowest states cross where E_F = (6.07 − (4.87))/1 = 1.20 eV, from 0 to −1.

### All the formation energies

| Defect | Charge | fixed by the rival phases (eV) | Error bar (eV) |
|---|---|---|---|
| Ni vacancy | 0 | 3.11 | 0.01 |
| Ni vacancy | −2 | 5.75 | 0.12 |
| Ni interstitial | +1 | 1.91 | 0.37 |
| Ni interstitial | 0 | 2.94 | 0.37 |
| Ni-on-H antisite | +1 | 0.56 | 0.06 |
| Ni-on-H antisite | 0 | 1.66 | 0.01 |
| Ni-on-H antisite | −1 | 3.65 | 0.06 |
| H vacancy | 0 | 2.01 | 0.04 |
| H vacancy | −1 | 3.22 | 0.08 |
| H interstitial | +1 | −0.14 | 0.04 |
| H interstitial | 0 | 1.34 | 0.01 |
| H-on-Ni antisite | 0 | 1.56 | 0.12 |
| H-on-Ni antisite | −1 | 2.61 | 0.03 |
| Br vacancy | +1 | 0.42 | 0.03 |
| Br vacancy | 0 | 1.28 | 0.01 |
| Br vacancy | −1 | 3.34 | 0.05 |
| Br interstitial | 0 | 4.25 | 0.08 |
| Br interstitial | −1 | 4.97 | 0.10 |
| Br-on-N antisite | +2 | 3.65 | 0.20 |
| Br-on-N antisite | +1 | 4.57 | 0.06 |
| Br-on-N antisite | 0 | 6.14 | 0.01 |
| N vacancy | +1 | 1.44 | 0.06 |
| N vacancy | 0 | 2.66 | 0.01 |
| N interstitial | 0 | 4.02 | 0.01 |
| N interstitial | −1 | 5.33 | 0.04 |
| N-on-Br antisite | 0 | 3.49 | 0.02 |
| N-on-Br antisite | −1 | 4.69 | 0.04 |
| N-on-Br antisite | −2 | 7.49 | 0.80 |

These are for a Fermi level at the valence band's top, and each grows by its charge times the Fermi level.

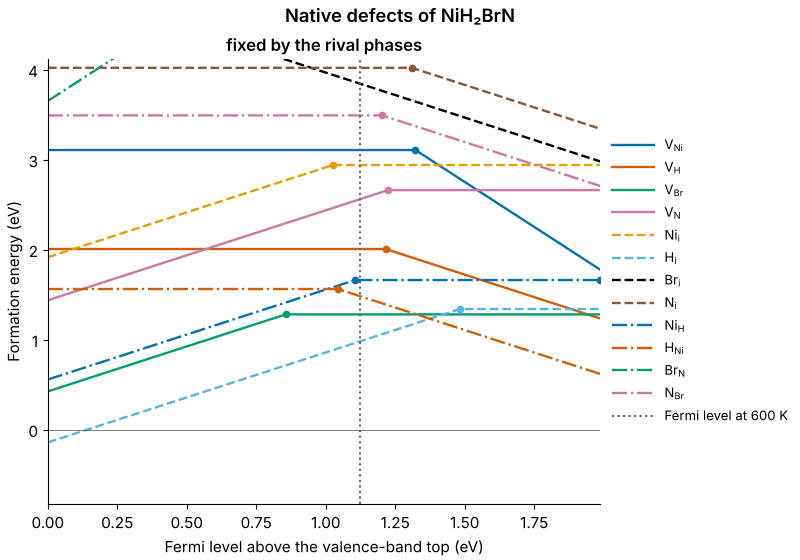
Each defect's formation energy against the Fermi level, in the lowest of the charge states that gave an energy, at the chemical potentials that the neighbouring phases fix. A line's slope is the charge, and a dot is a transition level. Vacancies (V) are solid, interstitials (i) dashed and antisites dash-dotted. The dotted line is the Fermi level at which the undoped crystal is neutral at 600 K. Lines above 4.1 eV or below −0.8 eV are cut off.

| Defect | Transition levels (eV above the valence band's top) |
|---|---|
| Ni vacancy | (0/−2) at 1.32 ± 0.06 (no energy for charge −1) |
| Ni interstitial | (+1/0) at 1.03 ± 0.73 |
| Ni-on-H antisite | (+1/0) at 1.11 ± 0.06; (0/−1) at 1.99 ± 0.06 |
| H vacancy | (0/−1) at 1.22 ± 0.09 |
| H interstitial | (+1/0) at 1.48 ± 0.03 |
| H-on-Ni antisite | (0/−1) at 1.04 ± 0.13 (at 0 the hole is on a host N 3.2 Å away) |
| Br vacancy | (+1/0) at 0.86 ± 0.03 |
| Br interstitial | (0/−1) at 0.72 ± 0.12 (at 0 the hole is on a host Ni 4.9 Å away) |
| Br-on-N antisite | (+2/+1) at 0.91 ± 0.20; (+1/0) at 1.57 ± 0.06 |
| N vacancy | (+1/0) at 1.22 ± 0.06 |
| N interstitial | (0/−1) at 1.31 ± 0.03 (at −1 an electron is on a host Ni 2.0 Å away) |
| N-on-Br antisite | (0/−1) at 1.20 ± 0.04 |

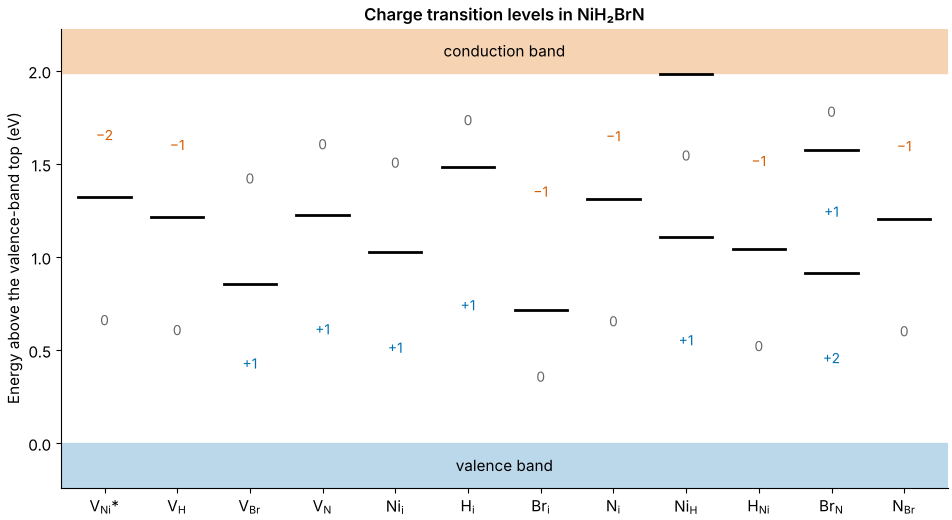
Each defect's transition levels in the gap, as black bars, with the charge that it takes for a Fermi level between them. Only some charges were tried, so a level can be missing, most of all for a dear defect. A defect without a bar keeps one of those charges across the gap, and a range too narrow for a label has none. A star marks one for which some charge gave no energy, so that its levels may be incomplete or misplaced.

### Disorder that keeps the composition

A set of defects that changes neither the composition nor the charge has an energy that depends on no chemical potential or band edge. Its members are far apart, and take the cheapest of their calculated charges that cancel, one for each kind. Where a charge gave no energy, that can force unlikely ones, and the sum is only an upper bound. In its error bar their changes with k add with their signs.

| Set | Defects | Their E_f against the pure elements (eV) | Sum (eV) | For each defect (eV) |
|---|---|---|---|---|
| H Frenkel pair | H vacancy at −1, H interstitial at +1 | (3.88) + (−0.81) | 3.08 ± 0.09 | 1.54 |
| Ni–H exchange | Ni-on-H antisite at +1, H-on-Ni antisite at −1 | (1.25) + (1.92) | 3.16 ± 0.07 | 1.58 |
| Schottky set | Br vacancy at 0, 2 × H vacancy at 0, N vacancy at 0, Ni vacancy at 0 | (2.63) + 2 × (2.67) + (2.63) + (3.08), with 5 atoms returned to the crystal at −0.524 each | 11.06 ± 0.09 | 2.21 |
| Br Frenkel pair | Br vacancy at +1, Br interstitial at −1 | (1.77) + (3.62) | 5.39 ± 0.10 | 2.70 |
| Ni Frenkel pair | Ni vacancy at 0, Ni interstitial at 0 | (3.08) + (2.97) | 6.05 ± 0.37 | 3.02 |
| N Frenkel pair | N vacancy at 0, N interstitial at 0 | (2.63) + (4.05) | 6.68 ± 0.01 | 3.34 |
| Br–N exchange | Br-on-N antisite at +1, N-on-Br antisite at −1 | (3.19) + (6.07) | 9.26 ± 0.08 | 4.63 |

### A larger supercell

The error bars leave out the supercell's size, so the leading defects were relaxed again in 160 atoms, a cell with edges of 13.71, 13.71 and 13.71 Å. Only the directions in which it grew are tested. Each started from the smaller cell's displacements, with the k-point (0.230, 0.270, −0.250).

The perfect supercell's runs took 21 min of wall time on 16 CPU cores. VASP's last iterations for it, and its energy in eV, were these.

```
       N       E                     dE             d eps       ncg     rms          rms(c)
DAV:   1    -0.133692558946E+04   -0.13369E+04   -0.11821E+00  1612   0.178E+00    0.217E+00
DAV:   2    -0.133690922132E+04    0.16368E-01   -0.87215E-02  1728   0.846E-01    0.106E+00
DAV:   3    -0.133688967757E+04    0.19544E-01   -0.36772E-02  1696   0.369E-01    0.511E-01
DAV:   4    -0.133688414676E+04    0.55308E-02   -0.45525E-02  1640   0.310E-01    0.169E-01
DAV:   5    -0.133688489480E+04   -0.74805E-03   -0.69177E-03  1656   0.173E-01    0.249E-01
DAV:   6    -0.133688491671E+04   -0.21908E-04   -0.10820E-03  1208   0.846E-02
   1 F= -.13368849E+04 E0= -.13368849E+04  d E =-.228848E-11  mag=     0.0000

  free  energy   TOTEN  =     -1336.88491671 eV
  energy  without entropy=    -1336.88491671  energy(sigma->0) =    -1336.88491671
```

It printed this electrostatic potential at each atom, as an electron's energy in eV. Its atoms are H 1 to 64, N 65 to 96, Ni 97 to 128 and Br 129 to 160.

```
       1 -37.9494       2 -37.9531       3 -37.9505       4 -37.9545       5 -37.9509
       6 -37.9534       7 -37.9499       8 -37.9517       9 -37.9498      10 -37.9510
      11 -37.9522      12 -37.9543      13 -37.9521      14 -37.9527      15 -37.9502
      16 -37.9512      17 -37.9518      18 -37.9535      19 -37.9521      20 -37.9543
      21 -37.9548      22 -37.9543      23 -37.9522      24 -37.9518      25 -37.9512
      26 -37.9531      27 -37.9533      28 -37.9533      29 -37.9519      30 -37.9530
      31 -37.9529      32 -37.9515      33 -37.9511      34 -37.9502      35 -37.9513
      36 -37.9518      37 -37.9533      38 -37.9517      39 -37.9511      40 -37.9511
      41 -37.9533      42 -37.9556      43 -37.9520      44 -37.9542      45 -37.9511
      46 -37.9547      47 -37.9515      48 -37.9522      49 -37.9517      50 -37.9537
      51 -37.9531      52 -37.9541      53 -37.9499      54 -37.9537      55 -37.9513
      56 -37.9531      57 -37.9494      58 -37.9504      59 -37.9510      60 -37.9533
      61 -37.9540      62 -37.9524      63 -37.9493      64 -37.9526      65 -68.2215
      66 -68.2206      67 -68.2212      68 -68.2215      69 -68.2200      70 -68.2223
      71 -68.2190      72 -68.2188      73 -68.2192      74 -68.2198      75 -68.2212
      76 -68.2206      77 -68.2195      78 -68.2210      79 -68.2206      80 -68.2204
      81 -68.2204      82 -68.2197      83 -68.2221      84 -68.2219      85 -68.2197
      86 -68.2218      87 -68.2186      88 -68.2184      89 -68.2221      90 -68.2210
      91 -68.2205      92 -68.2203      93 -68.2210      94 -68.2223      95 -68.2193
      96 -68.2206      97 -94.7185      98 -94.7160      99 -94.7179     100 -94.7160
     101 -94.7174     102 -94.7178     103 -94.7172     104 -94.7167     105 -94.7174
     106 -94.7169     107 -94.7183     108 -94.7188     109 -94.7172     110 -94.7174
     111 -94.7162     112 -94.7205     113 -94.7155     114 -94.7165     115 -94.7172
     116 -94.7165     117 -94.7165     118 -94.7157     119 -94.7165     120 -94.7186
     121 -94.7183     122 -94.7182     123 -94.7167     124 -94.7190     125 -94.7171
     126 -94.7195     127 -94.7174     128 -94.7169     129 -67.9808     130 -67.6964
     131 -67.9799     132 -67.6989     133 -67.9809     134 -67.6969     135 -67.9796
     136 -67.6989     137 -67.9818     138 -67.6951     139 -67.9814     140 -67.6974
     141 -67.9804     142 -67.6951     143 -67.9815     144 -67.6973     145 -67.9792
     146 -67.6948     147 -67.9788     148 -67.6979     149 -67.9805     150 -67.6944
     151 -67.9818     152 -67.6978     153 -67.9810     154 -67.6967     155 -67.9803
     156 -67.7000     157 -67.9815     158 -67.6947     159 -67.9783     160 -67.6985
```

#### The H interstitial at +1

VASP's energies, step by step, were these.

```
   1 F= -.13427622E+04 E0= -.13427622E+04  d E =-.346296E-14  mag=    -0.0000
   1 F= -.13432773E+04 E0= -.13432773E+04  d E =-.134328E+04  mag=    -0.0000
   2 F= -.13432756E+04 E0= -.13432756E+04  d E =-.134328E+04  mag=    -0.0000
   3 F= -.13433434E+04 E0= -.13433434E+04  d E =-.134334E+04  mag=    -0.0000
   4 F= -.13433400E+04 E0= -.13433400E+04  d E =-.134334E+04  mag=    -0.0000
   5 F= -.13433506E+04 E0= -.13433506E+04  d E =-.134335E+04  mag=    -0.0000
   6 F= -.13433511E+04 E0= -.13433511E+04  d E =-.134335E+04  mag=    -0.0000
   7 F= -.13433541E+04 E0= -.13433541E+04  d E =-.134335E+04  mag=    -0.0000
   8 F= -.13433556E+04 E0= -.13433556E+04  d E =-.134336E+04  mag=    -0.0000
   9 F= -.13433567E+04 E0= -.13433567E+04  d E =-.134336E+04  mag=    -0.0000
  10 F= -.13433574E+04 E0= -.13433574E+04  d E =-.134336E+04  mag=    -0.0000
  11 F= -.13433588E+04 E0= -.13433588E+04  d E =-.134336E+04  mag=    -0.0000
   1 F= -.13433593E+04 E0= -.13433593E+04  d E =-.480388E-27  mag=    -0.0000

  free  energy   TOTEN  =     -1343.35933329 eV
  energy  without entropy=    -1343.35933329  energy(sigma->0) =    -1343.35933329
```

Its potentials at the atoms were these. Its atoms are H 1 to 65, N 66 to 97, Ni 98 to 129 and Br 130 to 161.

```
       1 -37.8571       2 -37.8525       3 -37.8133       4 -37.8538       5 -38.0781
       6 -37.8546       7 -37.8816       8 -37.8127       9 -37.8518      10 -37.8548
      11 -37.9431      12 -37.8620      13 -37.8729      14 -37.8567      15 -38.0743
      16 -37.9504      17 -37.9771      18 -37.9655      19 -38.0303      20 -39.3987
      21 -37.9137      22 -39.4868      23 -37.8643      24 -38.0358      25 -37.8188
      26 -37.8203      27 -37.8968      28 -37.8596      29 -37.8627      30 -37.8535
      31 -37.9139      32 -37.9028      33 -37.8516      34 -37.8605      35 -38.2026
      36 -37.8734      37 -37.8007      38 -37.8709      39 -37.9595      40 -38.2033
      41 -37.8639      42 -37.8646      43 -37.8599      44 -37.8796      45 -37.9677
      46 -37.8843      47 -37.8009      48 -37.8537      49 -37.8995      50 -37.9156
      51 -37.8464      52 -37.8240      53 -37.8488      54 -37.8219      55 -37.8556
      56 -37.8476      57 -38.0474      58 -38.0476      59 -37.8716      60 -37.9482
      61 -37.8607      62 -37.9532      63 -37.8492      64 -37.8662      65 -39.5082
      66 -68.4196      67 -68.1461      68 -68.0875      69 -68.1299      70 -68.1956
      71 -68.1344      72 -68.1695      73 -68.1717      74 -68.1688      75 -68.2033
      76 -68.2804      77 -70.3286      78 -68.1524      79 -68.0885      80 -68.1880
      81 -68.1740      82 -68.0754      83 -68.1425      84 -68.6075      85 -68.1503
      86 -68.1835      87 -68.1403      88 -68.1645      89 -68.1640      90 -68.1300
      91 -68.1908      92 -68.1191      93 -68.0918      94 -68.1481      95 -68.3801
      96 -68.1820      97 -68.1710      98 -94.6056      99 -94.6481     100 -94.6674
     101 -94.6663     102 -94.7345     103 -94.5960     104 -94.6586     105 -94.8759
     106 -95.1271     107 -94.7441     108 -95.2965     109 -94.6849     110 -94.6511
     111 -94.6913     112 -94.6515     113 -94.7062     114 -94.6419     115 -94.6444
     116 -94.6668     117 -94.6598     118 -94.7310     119 -94.9310     120 -94.6537
     121 -94.5712     122 -94.5977     123 -94.7406     124 -94.5972     125 -94.6796
     126 -94.6485     127 -94.5886     128 -94.6479     129 -94.6371     130 -67.9664
     131 -67.6451     132 -67.8833     133 -67.6542     134 -67.8880     135 -67.6088
     136 -67.9667     137 -67.6096     138 -68.1573     139 -67.7137     140 -67.9904
     141 -67.7197     142 -67.9800     143 -68.0442     144 -68.1632     145 -68.0404
     146 -67.8769     147 -67.6639     148 -68.0015     149 -67.6632     150 -67.9947
     151 -67.6300     152 -67.8678     153 -67.6371     154 -67.9169     155 -67.6453
     156 -67.8808     157 -67.6430     158 -67.8795     159 -67.5671     160 -67.9148
     161 -67.5706
```

The difference from the perfect cell is −1343.3593 − (−1336.8849) = −6.474 eV, and E_corr = 0.226 − (+1)(−0.003) = +0.229 eV. So the formation energy changes by (−6.246) − (−6.234) = −0.01 eV. The relaxation took 59 min of wall time on 16 CPU cores.

#### The Br vacancy at 0

VASP's energies, step by step, were these.

```
   1 F= -.13211650E+04 E0= -.13211650E+04  d E =-.560499E-11  mag=     1.0005
   1 F= -.13211697E+04 E0= -.13211697E+04  d E =-.132117E+04  mag=     1.0000
   2 F= -.13211793E+04 E0= -.13211793E+04  d E =-.132118E+04  mag=     1.0000
   3 F= -.13211824E+04 E0= -.13211824E+04  d E =-.132118E+04  mag=     1.0000
   4 F= -.13211838E+04 E0= -.13211838E+04  d E =-.132118E+04  mag=     1.0000
   1 F= -.13211848E+04 E0= -.13211848E+04  d E =-.180727E-19  mag=     1.0000

  free  energy   TOTEN  =     -1321.18477082 eV
  energy  without entropy=    -1321.18477082  energy(sigma->0) =    -1321.18477082
```

The difference from the perfect cell is −1321.1848 − (−1336.8849) = 15.700 eV. So the formation energy changes by (15.700) − (15.693) = +0.01 eV. The relaxation took 40 min of wall time on 16 CPU cores.

The tables and diagrams keep the smaller cell's energies, so that all the defects are treated alike.

### Equilibrium

A charge state's concentration is its sites per cm³ times exp(−E_f/kT), held below the number of sites, which a defect's charges share, and the Fermi level is where all charges cancel. Different defects don't compete for a site. Only the chosen site and its equivalents are counted. The entropy of vibrations and of spins is left out, as are clusters of defects. Free carriers follow Boltzmann's statistics in one parabolic valley, whose mass comes from the curvatures along x, y and z at the band's very edge. Those are taken from the calculation that relaxed the crystal with no Hubbard term and parallel spins. In a band this undercounts the states, and so the carriers, if there are several valleys, other bands near the edge, or a heavy direction between the axes. For holes the inverse masses along x, y and z are 1.008, 1.008 and 0.619, so the mass is (1² × 0.99 × 0.99 × 1.62)^(1/3) = 1.17, where the first factor is the edge's degeneracy. For electrons the inverse masses along x, y and z are 0.115, 0.115 and 0.126, so the mass is (1² × 8.70 × 8.70 × 7.94)^(1/3) = 8.43, where the first factor is the edge's degeneracy. A band then offers 2(2πmkT/h²)^(3/2) states, which at 600 K is 8.9×10¹⁹ cm⁻³ for holes and 1.7×10²¹ cm⁻³ for electrons. The temperatures are chosen to show the trend, and aren't a recipe for growth. The crystal may not survive the higher ones.

#### fixed by the rival phases

|  | 450 K | 600 K | 750 K | 900 K | E_f at 600 K (eV) |
|---|---|---|---|---|---|
| Fermi level (eV) | 1.12 | 1.12 | 1.13 | 1.13 |  |
| H interstitial at +1 (cm⁻³) | 2.0×10¹¹ | 9.5×10¹³ | 4.0×10¹⁵ | 4.9×10¹⁶ | 0.98 |
| Br vacancy at 0 (cm⁻³) | 3.8×10⁷ | 1.4×10¹¹ | 2.0×10¹³ | 5.5×10¹⁴ | 1.28 |
| H interstitial at 0 (cm⁻³) | 1.6×10⁷ | 9.1×10¹⁰ | 1.6×10¹³ | 5.1×10¹⁴ | 1.34 |
| H-on-Ni antisite at −1 (cm⁻³) | 3.5×10⁵ | 5.7×10⁹ | 1.9×10¹² | 8.7×10¹³ | 1.48 |
| H-on-Ni antisite at 0 (cm⁻³) | 5.2×10⁴ | 1.2×10⁹ | 5.2×10¹¹ | 2.9×10¹³ | 1.56 |
| Br vacancy at +1 (cm⁻³) | 4.5×10⁴ | 8.2×10⁸ | 3.1×10¹¹ | 1.6×10¹³ | 1.55 |
| Ni-on-H antisite at 0 (cm⁻³) | 8.0×10³ | 3.6×10⁸ | 2.2×10¹¹ | 1.6×10¹³ | 1.66 |
| Ni-on-H antisite at +1 (cm⁻³) | 5.9×10³ | 2.5×10⁸ | 1.6×10¹¹ | 1.2×10¹³ | 1.68 |
| H vacancy at 0 (cm⁻³) | 1.1×10⁰ | 4.5×10⁵ | 1.1×10⁹ | 1.9×10¹¹ | 2.01 |
| H vacancy at −1 (cm⁻³) | under 1 | 7.7×10⁴ | 2.7×10⁸ | 6.2×10¹⁰ | 2.10 |
| Br vacancy at −1 (cm⁻³) | under 1 | 1.9×10³ | 1.1×10⁷ | 3.3×10⁹ | 2.22 |
| Ni-on-H antisite at −1 (cm⁻³) | under 1 | 2.1×10¹ | 3.8×10⁵ | 2.6×10⁸ | 2.52 |
| N vacancy at +1 (cm⁻³) | under 1 | 5.0×10⁰ | 9.5×10⁴ | 7.0×10⁷ | 2.56 |
| N vacancy at 0 (cm⁻³) | under 1 | under 1 | 2.1×10⁴ | 2.0×10⁷ | 2.66 |
| Free holes (cm⁻³) | 1.8×10⁷ | 3.3×10¹⁰ | 3.3×10¹² | 7.9×10¹³ |  |
| Free electrons (cm⁻³) | 2.0×10¹¹ | 9.5×10¹³ | 4.0×10¹⁵ | 4.9×10¹⁶ |  |
| Fermi level after cooling to 300 K (eV) | 1.42 | 1.53 | 1.58 | 1.61 |  |
| Free holes after cooling (cm⁻³) | under 1 | under 1 | under 1 | under 1 |  |
| Free electrons after cooling (cm⁻³) | 1.8×10¹¹ | 1.3×10¹³ | 8.6×10¹³ | 2.6×10¹⁴ |  |

For example, the H interstitial at +1 has 1.6×10²² sites per cm³, and at 600 K it costs 0.980 eV, where kT is 0.0517 eV. That gives 9.5×10¹³ cm⁻³.

The neutrality was solved again 300 times, with each formation energy drawn independently from its error bar. The middle 68% of those put the Fermi level at 600 K at 1.11 to 1.14 eV and the H interstitial at +1 at 6.6×10¹³ to 1.3×10¹⁴ cm⁻³, and after cooling gave under 1 free holes and 5.3×10¹² to 3.1×10¹³ free electrons per cm³.

In cooling, each kind of defect keeps the number that it had when hot, and only its charge changes.

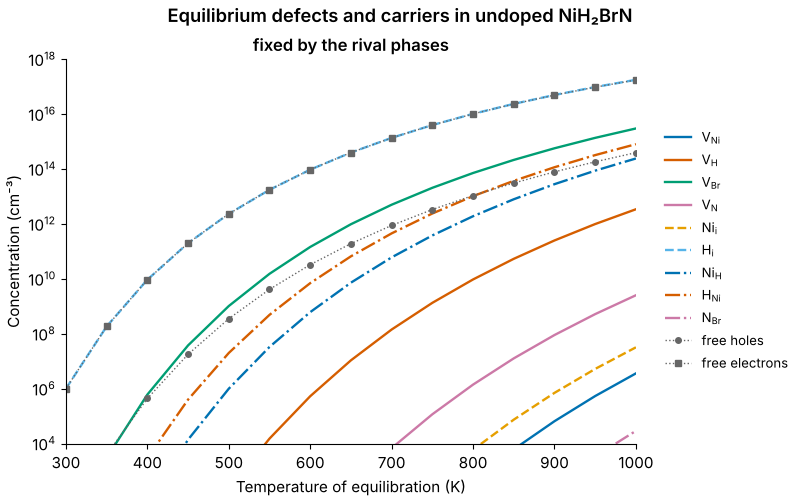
The concentrations of defects, summed over their charge states, and of carriers, if the crystal reaches equilibrium at each temperature. The formation energies and chemical potentials are those at 0 K. Two defects that compensate each other have nearly the same curve, so one can hide the other. What stays below the axis is left out.

#### With the masses of the whole bands

The calculation of the carriers' transport fitted the whole of its own r²SCAN+U bands, and gave density-of-states masses at 300 K of 1.13 for holes and 7.47 for electrons. Such masses change with the temperature, but held at those values they make 2(2πmkT/h²)^(3/2) at 600 K 8.5×10¹⁹ and 1.4×10²¹ cm⁻³. Solving the neutrality again with them shows how much the masses matter.

| Condition | Fermi level at 600 K (eV) | Free holes (cm⁻³) | Free electrons (cm⁻³) | Holes after cooling (cm⁻³) | Electrons after cooling (cm⁻³) |
|---|---|---|---|---|---|
| fixed by the rival phases | 1.13 | 2.8×10¹⁰ | 8.6×10¹³ | under 1 | 1.1×10¹³ |

Everything else here keeps the masses at the edges.

### Limits on doping

Doping moves the Fermi level towards a band, which makes the defects of opposite sign cheaper, and it stops where one of them costs nothing. Each limit is taken at the point of the chemical potentials' region that favours it most, which a linear programme finds, and which can lie between corners. For p-type doping that is Δμ = 0.03 eV for Ni, −0.66 eV for H, −1.35 eV for Br and 0.03 eV for N. For n-type doping that is Δμ = 0.03 eV for Ni, −0.66 eV for H, −1.35 eV for Br and 0.03 eV for N. Even under the best conditions for p-type doping, the H interstitial at +1 costs nothing once the Fermi level falls to 0.14 eV, which is 0.14 eV short of the valence band. No native acceptor forbids n-type doping under the best conditions: the first, the H-on-Ni antisite at −1, would cost nothing only with the Fermi level 0.62 eV inside the band. This says nothing of whether a suitable dopant exists.

### Limits

The supercell has 80 atoms. In 160 atoms the energy changed by −0.01 eV for the H interstitial at +1 and +0.01 eV for the Br vacancy at 0. Each kind was calculated on one site, from one start for each charge, except for the few that were started again, where the lowest corrected formation energy counts. Clusters and impurities are left out, so the commonest defect is only that among defects of single atoms. The crystal has covalent N–H bonds, so a defect of a whole bonded group, which wasn't tried, could be cheaper. The diagrams, the sets and the equilibrium lack the Ni vacancy at −1, for which no run reached a usable energy. In 3 of the states that count the energy had nearly stopped falling, but a force of over 0.1 eV/Å was left. The error bars cover the k-points, the charge correction and the unfinished relaxation, and leave out the cell's size, the functional and any lower minimum that no start found. The gap of 1.99 eV is that of r²SCAN+rVV10+U, against 2.83 eV in HSE06, and the free carriers and doping limits depend on it. Charges beyond those listed weren't tried. Semilocal DFT tends to bind holes on anions too weakly. Self-trapping wasn't tried. The filling of the shells with U wasn't controlled, so part of an energy's change with k may be a change of filling. Spin–orbit coupling is left out. The balance between an ion's charges, and so the levels and chemical potentials, depends on U. The ions' moments start with 4 Ni up and 4 Ni down in the cell of 40 atoms, an order taken from the study of its magnetism. A Hubbard term is added, with U − J = 2.2 eV on the d shell of Ni (fitted so that the shell has HSE06's moment), in the crystal and in every phase that holds that element.

## Dopants in polymorph S53 of NiH₂BrN

### The set-up

A dopant is useful if it takes a site as an ion of another charge, and leaves its spare electron or hole in a band. For each of the crystal's ions, the ion of one charge more or less that is nearest to it in tabulated radius, from a list of common dopants, was tried where one was near enough.

The supercell of 80 atoms, the settings of VASP's r²SCAN+rVV10+U, the formation energy and the crystal's chemical potentials are those of the native point defects. There the perfect cell's energy was −668.4000 eV, and the band edges gave E_v = 2.018 eV and a gap of 1.99 eV.

### The dopants' chemical potentials

Each dopant is as rich as it can be without forming its pure element, or one of a few of its binaries with the crystal's elements. Unlike the crystal's own competing phases, these keep their calculated energies. Its other compounds weren't calculated, and any that form first would raise its formation energy, so these values favour dissolving it. The transition levels don't depend on that. A substitute was tried ionised and neutral, and with one more carrier if the neutral one kept its first, since two carriers together can be cheaper than one.

VASP's last line for each pure dopant is this, with the cell that it's for.

```
Se3     1 F= -.42476266E+02 E0= -.42476266E+02  d E =-.316101E-14
Sc2     1 F= -.22176617E+02 E0= -.22167496E+02  d E =-.182422E-01
O2      1 F= -.11352063E+02 E0= -.11352063E+02  d E =-.307837E-23  mag=     2.0000
Li1     1 F= -.23164474E+01 E0= -.23148490E+01  d E =-.319677E-02
```

So for each atom they have −14.1588 eV for Se, −11.0837 eV for Sc, −5.6760 eV for O and −2.3148 eV for Li.

For the binaries it printed these.

```
Ni3Se3      1 F= -.75785068E+02 E0= -.75778606E+02  d E =-.129243E-01
Ni6Se8      1 F= -.18131956E+03 E0= -.18131919E+03  d E =-.742678E-03  mag=     0.9719
Ni3Se2      1 F= -.60991641E+02 E0= -.60987008E+02  d E =-.926542E-02  mag=     0.0025
H8Se4       1 F= -.84028982E+02 E0= -.84028982E+02  d E =-.129663E-17
Sc2Br6      1 F= -.11623619E+03 E0= -.11623619E+03  d E =-.124244E-42
Sc1N1       1 F= -.24559768E+02 E0= -.24559768E+02  d E =-.888149E-29
Ni1O1       1 F= -.19257579E+02 E0= -.19257579E+02  d E =-.105604E-25  mag=     2.0000
Ni1O2       1 F= -.24624873E+02 E0= -.24624873E+02  d E =-.238230E-50
H8O4        1 F= -.62948290E+02 E0= -.62948290E+02  d E =-.252771E-42
Li1Br1      1 F= -.18865873E+02 E0= -.18865873E+02  d E =-.557239E-19
Li3N1       1 F= -.17764123E+02 E0= -.17764123E+02  d E =-.283625E-25
```

A binary D_m X_n with a formation energy ΔH from the pure elements allows at most Δμ(D) = (ΔH − n Δμ(X))/m.

| Binary | ΔH (eV for its formula) | Most Δμ of the dopant, fixed by the rival phases (eV) |
|---|---|---|
| NiSe | −0.75 | −0.78 |
| Ni₃Se₄ | −2.97 | −0.76 |
| Ni₃Se₂ | −1.62 | −0.85 |
| H₂Se | −0.03 | 1.30 |
| ScBr₃ | −7.85 | −3.80 |
| ScN | −4.56 | −4.58 |
| NiO | −3.23 | −3.26 |
| NiO₂ | −2.92 | −1.47 |
| H₂O | −3.24 | −1.91 |
| LiBr | −3.49 | −2.14 |
| Li₃N | −1.90 | −0.64 |

The lowest limit counts, and the pure element's is 0.

| Dopant | Δμ, fixed by the rival phases (eV) |
|---|---|
| Se | −0.85, by Ni₃Se₂ |
| Sc | −4.58, by ScN |
| O | −3.26, by NiO |
| Li | −2.14, by LiBr |

### Choosing each dopant's site

Each was first relaxed on every distinct site, neutral, in the potential PET-MAD, which returned these energies in eV. A star marks a relaxation that hadn't ended. An element's distinct sites are numbered, and so are the voids between the atoms, the widest first.

| Dopant | Sites |
|---|---|
| Se-on-Br substitute | Br1 −410.295; Br2 −411.421 |
| Sc-on-Ni substitute | Ni1 −412.447 |
| O-on-N substitute | N1 −406.319 |
| Li-on-Ni substitute | Ni1 −406.536 |

Together these 5 relaxations took 2 min of wall time on 60 CPU cores.

### The dopants, one by one

Each cell's orbitals, correction and error bar are found as for the native defects.

#### The Se-on-Br substitute, on site Br2

##### Charge +1

VASP printed this energy after each step of the relaxation, in eV, and then these last iterations.

```
   1 F= -.66986738E+03 E0= -.66986600E+03  d E =-.277021E-02  mag=     1.9542
   1 F= -.66993055E+03 E0= -.66993055E+03  d E =-.669931E+03  mag=     1.9999
   2 F= -.66999235E+03 E0= -.66999235E+03  d E =-.669992E+03  mag=     2.0001
   3 F= -.66999766E+03 E0= -.66999766E+03  d E =-.669998E+03  mag=     1.9998
   4 F= -.67000666E+03 E0= -.67000666E+03  d E =-.670007E+03  mag=     2.0001
   5 F= -.67001562E+03 E0= -.67001562E+03  d E =-.670016E+03  mag=     2.0002
   6 F= -.66990856E+03 E0= -.66990856E+03  d E =-.669909E+03  mag=     2.0000
   7 F= -.67003210E+03 E0= -.67003210E+03  d E =-.670032E+03  mag=     1.9999
   8 F= -.66993797E+03 E0= -.66993797E+03  d E =-.669938E+03  mag=     2.0001
   9 F= -.67005031E+03 E0= -.67005031E+03  d E =-.670050E+03  mag=     2.0000
  10 F= -.67005186E+03 E0= -.67005186E+03  d E =-.670052E+03  mag=     2.0000
  11 F= -.67005746E+03 E0= -.67005746E+03  d E =-.670057E+03  mag=     2.0000
   1 F= -.67005803E+03 E0= -.67005803E+03  d E =-.237541E-13  mag=     2.0000

       N       E                     dE             d eps       ncg     rms          rms(c)
...
DAV:   3    -0.670074655008E+03    0.31114E-01   -0.42956E-02  1032   0.988E-01    0.854E-01
DAV:   4    -0.670056222956E+03    0.18432E-01   -0.84150E-02   856   0.791E-01    0.328E-01
DAV:   5    -0.670058742913E+03   -0.25200E-02   -0.36529E-02  1056   0.690E-01    0.383E-01
DAV:   6    -0.670058318781E+03    0.42413E-03   -0.18270E-03  1024   0.331E-01    0.254E-01
DAV:   7    -0.670058076320E+03    0.24246E-03   -0.12609E-03   904   0.160E-01    0.173E-01
DAV:   8    -0.670058029111E+03    0.47209E-04   -0.10702E-03   888   0.130E-01
   1 F= -.67005803E+03 E0= -.67005803E+03  d E =-.237541E-13  mag=     2.0000

  free  energy   TOTEN  =      -670.05802911 eV
  energy  without entropy=     -670.05802911  energy(sigma->0) =     -670.05802911
```

It has 2 holes more than the nominal charges would give. It started from the neutral state's atoms. In 13 steps F fell by 0.19 eV, E0 ended at −670.0580 eV, and the largest force ended at 0.035 eV/Å. The cell's moment is 2.00 μB, against 0.00 without the defect. The relaxation and the second sampling of k took 22 min of wall time on 16 CPU cores.

Its atoms are H 1 to 32, N 33 to 48, Ni 49 to 64, Se 65 and Br 66 to 80. These are the relaxed atoms nearest to the defect, and any others that moved far, with the moments that VASP found in their spheres.

| Atom | From the defect (Å) | Offset x, y, z (Å) | Moved (Å) | Moment (μB) |
|---|---|---|---|---|
| Se65 (the defect's) | 0.00 | 0.00 0.00 0.00 | 0.42 | 0.07 |
| Ni61 | 2.41 | −1.89 −0.18 1.49 | 0.06 | −1.08 |
| Ni60 | 2.42 | 0.19 1.90 1.49 | 0.06 | −1.09 |
| H8 | 2.57 | −1.42 1.43 −1.60 | 0.12 | 0.00 |
| Ni63 | 2.77 | 0.22 −2.30 1.52 | 0.06 | −1.63 |
| H9 | 2.79 | −1.41 −1.83 −1.57 | 0.09 | 0.00 |
| Ni58 | 2.79 | 2.33 −0.21 1.53 | 0.07 | −1.63 |
| H4 | 2.81 | 1.85 1.43 −1.55 | 0.08 | 0.00 |
| N45 | 2.85 | −1.71 1.73 1.49 | 0.04 | 0.07 |
| H15 | 3.04 | 1.86 −1.84 −1.55 | 0.07 | 0.00 |
| N48 | 3.08 | −1.72 −2.08 1.47 | 0.05 | 0.03 |
| N42 | 3.09 | 2.10 1.73 1.47 | 0.06 | 0.03 |
| H13 | 3.10 | −2.14 2.15 0.66 | 0.07 | 0.00 |
| H14 | 3.35 | −2.18 −2.47 0.64 | 0.11 | 0.00 |

VASP's levels round the last filled one were these, in eV.

```
 spin component 1
 k-point     1 :       0.2300   -0.2300    0.2500
  band No.  band energies     occupation
    187       1.5275      1.00000
    188       1.6638      1.00000
    189       1.7791      1.00000
    190       1.8187      1.00000
    191       1.8271      1.00000
    192       1.9182      1.00000
    193       3.1258      0.00000
    194       3.4265      0.00000
    195       3.6563      0.00000
    196       3.7699      0.00000
    197       4.0851      0.00000
    198       4.1635      0.00000
 spin component 2
 k-point     1 :       0.2300   -0.2300    0.2500
  band No.  band energies     occupation
    185       1.2618      1.00000
    186       1.6477      1.00000
    187       1.7063      1.00000
    188       1.8541      1.00000
    189       1.8770      1.00000
    190       1.9320      1.00000
    191       2.4527      0.00000
    192       2.5446      0.00000
    193       4.0376      0.00000
    194       4.0921      0.00000
    195       4.1922      0.00000
    196       4.2769      0.00000
```

The mean potential at the atoms differs from the perfect cell's so that +0.063 eV is added to each, and the perfect cell's highest filled level, 1.890 eV, is taken away. The shares are from VASP's projections on the atoms.

| Spin | Band | Level (eV) | Filling | Atoms spanned | Largest shares |
|---|---|---|---|---|---|
| up | 192 | 0.09 | 1.00 | 12.8 | N35 15%, Ni54 13%, Ni59 13% |
| up | 193 | 1.30 | 0.00 | 3.5 | Ni61 38%, Ni60 37%, Se65 4% |
| up | 194 | 1.60 | 0.00 | 3 | Ni60 41%, Ni61 40%, Br76 7% |
| up | 195 | 1.83 | 0.00 | 4.3 | Ni60 34%, Ni61 33%, N45 5% |
| up | 196 | 1.94 | 0.00 | 4.1 | Ni60 34%, Ni61 33%, Se65 10% |
| down | 190 | 0.11 | 1.00 | 15.4 | N37 13%, Ni53 12%, Ni52 11% |
| down | 191 | 0.63 | 0.00 | 7.5 | Ni60 24%, Se65 20%, Ni61 14% |
| down | 192 | 0.72 | 0.00 | 6.2 | Ni61 25%, Se65 25%, Ni60 15% |

VASP's potentials at the atoms were these, in eV.

```
       1 -37.8219       2 -38.4217       3 -37.8160       4 -37.9935       5 -37.9689
       6 -37.9167       7 -37.8228       8 -37.7590       9 -37.9863      10 -37.9200
      11 -37.9959      12 -37.8227      13 -38.7225      14 -38.4218      15 -38.0267
      16 -37.8305      17 -38.4034      18 -37.8086      19 -37.9312      20 -37.8583
      21 -37.8777      22 -37.8981      23 -38.7117      24 -37.8803      25 -37.8638
      26 -37.8889      27 -37.8189      28 -38.4021      29 -37.8276      30 -37.8175
      31 -37.8606      32 -37.9791      33 -68.3182      34 -68.1016      35 -68.0941
      36 -68.2488      37 -68.1253      38 -68.2541      39 -68.1061      40 -68.1053
      41 -68.1839      42 -69.0079      43 -68.1994      44 -68.1710      45 -69.5169
      46 -68.1713      47 -68.3677      48 -69.0204      49 -94.7137      50 -94.6300
      51 -94.7325      52 -94.6244      53 -94.6265      54 -94.6393      55 -94.6345
      56 -94.7657      57 -94.7663      58 -94.8016      59 -94.6403      60 -95.3024
      61 -95.2989      62 -94.7287      63 -94.7912      64 -94.7110      65 -60.0574
      66 -67.9087      67 -67.9580      68 -67.5705      69 -67.9018      70 -67.6622
      71 -68.1776      72 -67.6668      73 -67.9446      74 -67.5880      75 -67.9033
      76 -67.8450      77 -68.1804      78 -67.6463      79 -67.9082      80 -67.6567
```

The point-charge model gives +0.285 eV for the images. Beyond 5.53 Å the 28 far atoms' potentials differ from the model's by +0.012 V, with a scatter of 0.032 V. So E_corr = 0.285 − (+1)(0.012) = +0.273 eV.

E_defect − E_perfect = −670.0580 − (−668.4000) = −1.658 eV.

With the second sampling of k the same atoms gave this.

```
   1 F= -.67005412E+03 E0= -.67005412E+03  d E =-.355089E-18  mag=     2.0000
```

There the difference is −670.0541 − (−668.3946) = −1.660 eV. The error bar is √(0.001² + 0.032² + 0.001²), which is rounded to 0.03 eV.

Against the pure elements, with E_F = 0, E_f = −1.658 + (0.273) + (−13.063) − (−14.159) + (+1)(2.018) = 1.73 ± 0.03 eV. It becomes 1.73 + (−1.35) − (−0.85) = 1.23 eV when fixed by the rival phases.

##### Charge 0

VASP printed this energy after each step of the relaxation, in eV, and then these last iterations.

```
   1 F= -.65900639E+03 E0= -.65900639E+03  d E =-.315010E-11  mag=     0.9997
   1 F= -.66456651E+03 E0= -.66456651E+03  d E =-.664567E+03  mag=     0.9989
   2 F= -.66666990E+03 E0= -.66666990E+03  d E =-.666670E+03  mag=     1.0002
   3 F= -.66740961E+03 E0= -.66740961E+03  d E =-.667410E+03  mag=     1.0000
   4 F= -.66762403E+03 E0= -.66762403E+03  d E =-.667624E+03  mag=     1.0000
   5 F= -.66770194E+03 E0= -.66770194E+03  d E =-.667702E+03  mag=     0.9992
   6 F= -.66772857E+03 E0= -.66772857E+03  d E =-.667729E+03  mag=     0.9995
   7 F= -.66774412E+03 E0= -.66774412E+03  d E =-.667744E+03  mag=     0.9999
   8 F= -.66776298E+03 E0= -.66776298E+03  d E =-.667763E+03  mag=     0.9999
   9 F= -.66761352E+03 E0= -.66761352E+03  d E =-.667614E+03  mag=     0.9999
  10 F= -.66778660E+03 E0= -.66778660E+03  d E =-.667787E+03  mag=     0.9992
  11 F= -.66778510E+03 E0= -.66778510E+03  d E =-.667785E+03  mag=     1.0002
  12 F= -.66780378E+03 E0= -.66780378E+03  d E =-.667804E+03  mag=     0.9999
  13 F= -.66780454E+03 E0= -.66780454E+03  d E =-.667805E+03  mag=     1.0001
  14 F= -.66780756E+03 E0= -.66780756E+03  d E =-.667808E+03  mag=     1.0000
  15 F= -.66780767E+03 E0= -.66780767E+03  d E =-.667808E+03  mag=     1.0000
  16 F= -.66780878E+03 E0= -.66780878E+03  d E =-.667809E+03  mag=     1.0000
   1 F= -.66780919E+03 E0= -.66780919E+03  d E =-.706762E-21  mag=     1.0000

       N       E                     dE             d eps       ncg     rms          rms(c)
DAV:   1    -0.667837854384E+03   -0.66784E+03   -0.14588E+00   860   0.347E+00    0.159E+00
DAV:   2    -0.667828477889E+03    0.93765E-02   -0.11504E-01  1136   0.205E+00    0.916E-01
DAV:   3    -0.667815671321E+03    0.12807E-01   -0.17058E-02   992   0.588E-01    0.578E-01
DAV:   4    -0.667808025622E+03    0.76457E-02   -0.35811E-02   912   0.556E-01    0.213E-01
DAV:   5    -0.667809294130E+03   -0.12685E-02   -0.15261E-02   960   0.407E-01    0.243E-01
DAV:   6    -0.667809191741E+03    0.10239E-03   -0.58984E-04   648   0.232E-01
   1 F= -.66780919E+03 E0= -.66780919E+03  d E =-.706762E-21  mag=     1.0000

  free  energy   TOTEN  =      -667.80919174 eV
  energy  without entropy=     -667.80919174  energy(sigma->0) =     -667.80919174
```

It has 1 hole more than the nominal charges would give. It started from PET-MAD's structure, with the bonds round one or two ions bent to hold the extra charge, slightly shaken. In 18 steps F fell by 8.80 eV, E0 ended at −667.8092 eV, and the largest force ended at 0.035 eV/Å. The cell's moment is 1.00 μB, against 0.00 without the defect. The relaxation and the second sampling of k took 28 min of wall time on 16 CPU cores.

Its atoms are H 1 to 32, N 33 to 48, Ni 49 to 64, Se 65 and Br 66 to 80. These are the relaxed atoms nearest to the defect, and any others that moved far, with the moments that VASP found in their spheres.

| Atom | From the defect (Å) | Offset x, y, z (Å) | Moved (Å) | Moment (μB) |
|---|---|---|---|---|
| Se65 (the defect's) | 0.00 | 0.00 0.00 0.00 | 0.28 | −0.07 |
| Ni61 | 2.42 | −1.84 0.00 1.57 | 0.10 | −1.12 |
| H9 | 2.59 | −1.42 −1.62 −1.43 | 0.08 | 0.00 |
| H8 | 2.59 | −1.43 1.62 −1.43 | 0.08 | 0.00 |
| Ni60 | 2.64 | 0.23 2.11 1.57 | 0.05 | −1.64 |
| Ni63 | 2.64 | 0.22 −2.12 1.56 | 0.05 | −1.64 |
| Ni58 | 2.79 | 2.29 −0.01 1.60 | 0.07 | −1.64 |
| H4 | 2.84 | 1.87 1.63 −1.38 | 0.04 | 0.00 |
| H15 | 2.84 | 1.87 −1.63 −1.38 | 0.03 | 0.00 |
| N45 | 3.02 | −1.72 1.91 1.58 | 0.04 | 0.01 |
| N48 | 3.02 | −1.72 −1.91 1.57 | 0.04 | 0.01 |
| H14 | 3.25 | −2.18 −2.29 0.75 | 0.11 | 0.00 |
| H13 | 3.25 | −2.18 2.30 0.75 | 0.10 | 0.00 |
| N42 | 3.32 | 2.16 1.94 1.60 | 0.01 | −0.03 |

VASP's levels round the last filled one were these, in eV.

```
 spin component 1
 k-point     1 :       0.2300   -0.2300    0.2500
  band No.  band energies     occupation
    187       1.5403      1.00000
    188       1.6473      1.00000
    189       1.7656      1.00000
    190       1.7984      1.00000
    191       1.8524      1.00000
    192       1.8893      1.00000
    193       3.5186      0.00000
    194       3.9239      0.00000
    195       4.0408      0.00000
    196       4.2053      0.00000
    197       4.2509      0.00000
    198       4.2743      0.00000
 spin component 2
 k-point     1 :       0.2300   -0.2300    0.2500
  band No.  band energies     occupation
    186       1.6370      1.00000
    187       1.7250      1.00000
    188       1.8440      1.00000
    189       1.8965      1.00000
    190       2.0727      1.00000
    191       2.1982      1.00000
    192       2.7389      0.00000
    193       3.9926      0.00000
    194       4.0436      0.00000
    195       4.1519      0.00000
    196       4.2281      0.00000
    197       4.2573      0.00000
```

The mean potential at the atoms differs from the perfect cell's so that +0.034 eV is added to each, and the perfect cell's highest filled level, 1.890 eV, is taken away. The shares are from VASP's projections on the atoms.

| Spin | Band | Level (eV) | Filling | Atoms spanned | Largest shares |
|---|---|---|---|---|---|
| up | 192 | 0.03 | 1.00 | 15.6 | N35 11%, Ni54 11%, Ni64 8% |
| up | 193 | 1.66 | 0.00 | 1.8 | Ni61 74%, Se65 5%, Ni63 4% |
| down | 190 | 0.22 | 1.00 | 4.9 | Se65 40%, Ni58 17%, N42 5% |
| down | 191 | 0.34 | 1.00 | 7.4 | Se65 27%, Ni60 16%, Ni63 15% |
| down | 192 | 0.88 | 0.00 | 4.5 | Ni61 37%, Se65 26%, N48 9% |

E_defect − E_perfect = −667.8092 − (−668.4000) = 0.591 eV.

With the second sampling of k the same atoms gave this.

```
   1 F= -.66780400E+03 E0= -.66780400E+03  d E =-.147894E-13  mag=     1.0000
```

There the difference is −667.8040 − (−668.3946) = 0.591 eV. The error bar is √(0.000² + 0.001²), which is rounded to 0.01 eV.

Against the pure elements, with E_F = 0, E_f = 0.591 + (−13.063) − (−14.159) = 1.69 ± 0.01 eV. It becomes 1.69 + (−1.35) − (−0.85) = 1.19 eV when fixed by the rival phases.

##### Charge −1

VASP printed this energy after each step of the relaxation, in eV, and then these last iterations.

```
   1 F= -.66483683E+03 E0= -.66483683E+03  d E =-.266780E-17  mag=     0.0001
   1 F= -.66497103E+03 E0= -.66497103E+03  d E =-.664971E+03  mag=    -0.0037
   2 F= -.66525331E+03 E0= -.66525331E+03  d E =-.665253E+03  mag=    -0.0001
   3 F= -.66526394E+03 E0= -.66526394E+03  d E =-.665264E+03  mag=     0.0006
   4 F= -.66527376E+03 E0= -.66527376E+03  d E =-.665274E+03  mag=     0.0010
   5 F= -.66527648E+03 E0= -.66527648E+03  d E =-.665276E+03  mag=    -0.0020
   6 F= -.66527770E+03 E0= -.66527770E+03  d E =-.665278E+03  mag=     0.0007
   1 F= -.66527824E+03 E0= -.66527824E+03  d E =-.100320E-23  mag=    -0.0000
   1 F= -.66527758E+03 E0= -.66527758E+03  d E =-.208157E-24  mag=    -0.0000
   1 F= -.66527853E+03 E0= -.66527853E+03  d E =-.308295E-24  mag=    -0.0000

       N       E                     dE             d eps       ncg     rms          rms(c)
DAV:   1    -0.665303566329E+03   -0.66530E+03   -0.95915E-01  1000   0.314E+00    0.160E+00
DAV:   2    -0.665296527607E+03    0.70387E-02   -0.96864E-02  1128   0.165E+00    0.839E-01
DAV:   3    -0.665283907311E+03    0.12620E-01   -0.15265E-02  1064   0.534E-01    0.488E-01
DAV:   4    -0.665277061636E+03    0.68457E-02   -0.43533E-02   952   0.639E-01    0.161E-01
DAV:   5    -0.665278676591E+03   -0.16150E-02   -0.16753E-02   984   0.490E-01    0.251E-01
DAV:   6    -0.665278526865E+03    0.14973E-03   -0.56524E-04   624   0.219E-01
   1 F= -.66527853E+03 E0= -.66527853E+03  d E =-.308295E-24  mag=    -0.0000

  free  energy   TOTEN  =      -665.27852686 eV
  energy  without entropy=     -665.27852686  energy(sigma->0) =     -665.27852686
```

At this charge every ion could keep its nominal one. It started from the perfect crystal's positions, slightly shaken. In 10 steps F fell by 0.44 eV, E0 ended at −665.2785 eV, and the largest force ended at 0.028 eV/Å. The cell's moment is 0.00 μB, against 0.00 without the defect. The relaxation and the second sampling of k took 20 min of wall time on 16 CPU cores.

Its atoms are H 1 to 32, N 33 to 48, Ni 49 to 64, Se 65 and Br 66 to 80. These are the relaxed atoms nearest to the defect, and any others that moved far, with the moments that VASP found in their spheres.

| Atom | From the defect (Å) | Offset x, y, z (Å) | Moved (Å) | Moment (μB) |
|---|---|---|---|---|
| Se65 (the defect's) | 0.00 | 0.00 0.00 0.00 | 0.06 | −0.28 |
| Ni58 | 2.62 | 2.05 0.00 1.63 | 0.13 | −1.64 |
| Ni63 | 2.62 | 0.00 −2.05 1.62 | 0.13 | −1.64 |
| Ni61 | 2.62 | −2.05 0.00 1.63 | 0.13 | −1.63 |
| Ni60 | 2.62 | 0.00 2.05 1.63 | 0.13 | −1.64 |
| H9 | 2.63 | −1.64 −1.64 −1.24 | 0.04 | 0.00 |
| H15 | 2.63 | 1.64 −1.64 −1.23 | 0.03 | 0.00 |
| H8 | 2.63 | −1.64 1.64 −1.23 | 0.03 | 0.00 |
| H4 | 2.63 | 1.64 1.64 −1.24 | 0.03 | 0.00 |
| N47 | 3.24 | 1.95 −1.95 1.71 | 0.02 | −0.03 |
| N48 | 3.24 | −1.95 −1.95 1.71 | 0.02 | −0.03 |
| N42 | 3.24 | 1.95 1.95 1.71 | 0.01 | −0.03 |
| N45 | 3.24 | −1.95 1.95 1.71 | 0.01 | −0.03 |
| H2 | 3.51 | 2.40 2.40 0.91 | 0.01 | 0.00 |

VASP's levels round the last filled one were these, in eV.

```
 spin component 1
 k-point     1 :       0.2300   -0.2300    0.2500
  band No.  band energies     occupation
    187       1.6529      1.00000
    188       1.7432      1.00000
    189       1.7609      1.00000
    190       1.7883      1.00000
    191       1.8443      1.00000
    192       1.9087      1.00000
    193       3.9127      0.00000
    194       4.1337      0.00000
    195       4.1524      0.00000
    196       4.1727      0.00000
    197       4.3102      0.00000
    198       4.4608      0.00000
 spin component 2
 k-point     1 :       0.2300   -0.2300    0.2500
  band No.  band energies     occupation
    187       1.6261      1.00000
    188       1.8098      1.00000
    189       1.9077      1.00000
    190       2.4696      1.00000
    191       2.4822      1.00000
    192       2.5208      1.00000
    193       3.9415      0.00000
    194       3.9936      0.00000
    195       4.0988      0.00000
    196       4.1915      0.00000
    197       4.2041      0.00000
    198       4.2178      0.00000
```

The mean potential at the atoms differs from the perfect cell's so that +0.015 eV is added to each, and the perfect cell's highest filled level, 1.890 eV, is taken away. The shares are from VASP's projections on the atoms.

| Spin | Band | Level (eV) | Filling | Atoms spanned | Largest shares |
|---|---|---|---|---|---|
| up | 192 | 0.03 | 1.00 | 34.5 | N45 4%, N33 4%, N47 4% |
| up | 193 | 2.04 | 0.00 | 4.5 | Ni52 24%, Ni50 24%, Ni53 23% |
| down | 190 | 0.59 | 1.00 | 6.7 | Se65 34%, Ni63 9%, Ni60 9% |
| down | 191 | 0.61 | 1.00 | 7.1 | Se65 32%, Ni61 9%, Ni58 9% |
| down | 192 | 0.65 | 1.00 | 4.3 | Se65 46%, Ni60 8%, Ni58 7% |
| down | 193 | 2.07 | 0.00 | 8.6 | Ni54 14%, Ni57 13%, Ni59 12% |

VASP's potentials at the atoms were these, in eV.

```
       1 -38.1375       2 -37.8574       3 -38.0204       4 -37.7878       5 -38.0167
       6 -38.0111       7 -38.1397       8 -37.7895       9 -37.7841      10 -38.0092
      11 -37.8687      12 -38.1322      13 -37.8628      14 -37.8620      15 -37.7950
      16 -38.1372      17 -37.8480      18 -38.1434      19 -38.0328      20 -38.0786
      21 -38.0317      22 -38.0314      23 -37.8594      24 -38.0786      25 -38.0797
      26 -38.0311      27 -38.1452      28 -37.8518      29 -38.1450      30 -38.1387
      31 -38.0834      32 -37.8533      33 -68.2482      34 -68.3579      35 -68.2245
      36 -68.2243      37 -68.3739      38 -68.2310      39 -68.3835      40 -68.3676
      41 -68.3175      42 -68.0364      43 -68.3073      44 -68.3036      45 -68.0245
      46 -68.2999      47 -68.0477      48 -68.0360      49 -94.7790      50 -94.8413
      51 -94.7793      52 -94.8430      53 -94.8403      54 -94.7827      55 -94.8379
      56 -94.7802      57 -94.7799      58 -94.2232      59 -94.7825      60 -94.2228
      61 -94.2271      62 -94.7758      63 -94.2253      64 -94.7758      65 -58.1125
      66 -68.0163      67 -68.0113      68 -67.8195      69 -67.9349      70 -67.8054
      71 -67.9368      72 -67.8196      73 -68.0158      74 -67.8351      75 -68.0185
      76 -67.5063      77 -67.9365      78 -67.8126      79 -67.9346      80 -67.8149
```

The point-charge model gives +0.285 eV for the images. Beyond 5.53 Å the 29 far atoms' potentials differ from the model's by +0.037 V, with a scatter of 0.039 V. So E_corr = 0.285 − (−1)(0.037) = +0.322 eV.

E_defect − E_perfect = −665.2785 − (−668.4000) = 3.121 eV.

With the second sampling of k the same atoms gave this.

```
   1 F= -.66527299E+03 E0= -.66527299E+03  d E =-.348597E-18  mag=     0.0000
```

There the difference is −665.2730 − (−668.3946) = 3.122 eV. The error bar is √(0.000² + 0.039² + 0.002²), which is rounded to 0.04 eV.

Against the pure elements, with E_F = 0, E_f = 3.121 + (0.322) + (−13.063) − (−14.159) + (−1)(2.018) = 2.52 ± 0.04 eV. It becomes 2.52 + (−1.35) − (−0.85) = 2.02 eV when fixed by the rival phases.

##### Its transition levels

Its lowest states cross where E_F = (2.52 − (1.69))/1 = 0.83 eV, from 0 to −1.

#### The Sc-on-Ni substitute, on site Ni1

##### Charge +1

VASP printed this energy after each step of the relaxation, in eV, and then these last iterations.

```
   1 F= -.67476343E+03 E0= -.67476343E+03  d E =-.165026E-53  mag=    -1.9998
   1 F= -.67562395E+03 E0= -.67562395E+03  d E =-.675624E+03  mag=    -1.9995
   2 F= -.67567507E+03 E0= -.67567507E+03  d E =-.675675E+03  mag=    -1.9999
   3 F= -.67571525E+03 E0= -.67571525E+03  d E =-.675715E+03  mag=    -2.0001
   4 F= -.67572248E+03 E0= -.67572248E+03  d E =-.675722E+03  mag=    -2.0000
   5 F= -.67572713E+03 E0= -.67572713E+03  d E =-.675727E+03  mag=    -2.0000
   6 F= -.67572826E+03 E0= -.67572826E+03  d E =-.675728E+03  mag=    -1.9999
   7 F= -.67572882E+03 E0= -.67572882E+03  d E =-.675729E+03  mag=    -2.0000
   8 F= -.67572910E+03 E0= -.67572910E+03  d E =-.675729E+03  mag=    -2.0000
   1 F= -.67572932E+03 E0= -.67572932E+03  d E =-.174119E-37  mag=    -2.0000

       N       E                     dE             d eps       ncg     rms          rms(c)
DAV:   1    -0.675748418494E+03   -0.67575E+03   -0.65199E-01   856   0.256E+00    0.132E+00
DAV:   2    -0.675741485713E+03    0.69328E-02   -0.60238E-02   872   0.143E+00    0.775E-01
DAV:   3    -0.675732813019E+03    0.86727E-02   -0.17637E-02   872   0.481E-01    0.400E-01
DAV:   4    -0.675729068428E+03    0.37446E-02   -0.15081E-02   936   0.441E-01    0.158E-01
DAV:   5    -0.675729316751E+03   -0.24832E-03   -0.58821E-03  1112   0.277E-01    0.142E-01
DAV:   6    -0.675729322909E+03   -0.61578E-05   -0.21228E-04   440   0.109E-01
   1 F= -.67572932E+03 E0= -.67572932E+03  d E =-.174119E-37  mag=    -2.0000

  free  energy   TOTEN  =      -675.72932291 eV
  energy  without entropy=     -675.72932291  energy(sigma->0) =     -675.72932291
```

At this charge every ion could keep its nominal one. It started from the perfect crystal's positions, slightly shaken. In 10 steps F fell by 0.97 eV, E0 ended at −675.7293 eV, and the largest force ended at 0.023 eV/Å. The cell's moment is −2.00 μB, against 0.00 without the defect. The relaxation and the second sampling of k took 18 min of wall time on 16 CPU cores.

Its atoms are H 1 to 32, N 33 to 48, Sc 49, Ni 50 to 64 and Br 65 to 80. These are the relaxed atoms nearest to the defect, and any others that moved far, with the moments that VASP found in their spheres.

| Atom | From the defect (Å) | Offset x, y, z (Å) | Moved (Å) | Moment (μB) |
|---|---|---|---|---|
| Sc49 (the defect's) | 0.00 | 0.00 0.00 0.00 | 0.03 | 0.00 |
| N41 | 2.14 | 0.25 2.12 0.01 | 0.18 | 0.01 |
| N36 | 2.14 | 0.25 −2.12 0.00 | 0.18 | 0.01 |
| Br69 | 2.69 | −1.90 0.00 −1.90 | 0.03 | −0.03 |
| Br67 | 2.69 | −1.90 0.00 1.90 | 0.03 | −0.03 |
| Br70 | 2.74 | 2.09 0.00 −1.77 | 0.08 | 0.09 |
| H6 | 2.74 | −0.14 −2.62 −0.80 | 0.24 | 0.00 |
| Br72 | 2.74 | 2.09 0.00 1.78 | 0.08 | 0.09 |
| H21 | 2.74 | −0.14 2.62 −0.79 | 0.25 | 0.00 |
| H31 | 2.74 | −0.14 2.62 0.81 | 0.24 | 0.00 |
| H4 | 2.74 | −0.14 −2.62 0.80 | 0.24 | 0.00 |
| Ni64 | 3.16 | 2.22 2.26 0.01 | 0.12 | 1.67 |
| Ni51 | 3.17 | 2.22 −2.27 0.01 | 0.13 | 1.67 |
| H27 | 3.46 | 0.50 1.66 2.99 | 0.03 | 0.00 |

VASP's levels round the last filled one were these, in eV.

```
 spin component 1
 k-point     1 :       0.2300   -0.2300    0.2500
  band No.  band energies     occupation
    186       1.2992      1.00000
    187       1.5759      1.00000
    188       1.7281      1.00000
    189       1.8473      1.00000
    190       1.9016      1.00000
    191       1.9796      1.00000
    192       4.0890      0.00000
    193       4.1470      0.00000
    194       4.2255      0.00000
    195       4.2790      0.00000
    196       4.3357      0.00000
    197       4.3839      0.00000
 spin component 2
 k-point     1 :       0.2300   -0.2300    0.2500
  band No.  band energies     occupation
    188       1.6164      1.00000
    189       1.7511      1.00000
    190       1.8535      1.00000
    191       1.8852      1.00000
    192       1.9464      1.00000
    193       1.9645      1.00000
    194       3.9840      0.00000
    195       4.1157      0.00000
    196       4.1343      0.00000
    197       4.2160      0.00000
    198       4.2953      0.00000
    199       4.3638      0.00000
```

The mean potential at the atoms differs from the perfect cell's so that −0.047 eV is added to each, and the perfect cell's highest filled level, 1.890 eV, is taken away. The shares are from VASP's projections on the atoms.

| Spin | Band | Level (eV) | Filling | Atoms spanned | Largest shares |
|---|---|---|---|---|---|
| up | 191 | 0.04 | 1.00 | 14 | N33 14%, Ni57 14%, Ni56 11% |
| up | 192 | 2.15 | 0.00 | 8.6 | Ni52 16%, Ni55 15%, Ni60 12% |
| down | 193 | 0.03 | 1.00 | 27.9 | Ni61 7%, N45 6%, Ni53 5% |
| down | 194 | 2.05 | 0.00 | 3.2 | Ni64 40%, Ni51 38%, Ni62 13% |

VASP's potentials at the atoms were these, in eV.

```
       1 -37.9065       2 -37.9006       3 -37.8182       4 -38.1072       5 -37.7859
       6 -38.1109       7 -37.8300       8 -37.8129       9 -37.9096      10 -37.9104
      11 -37.8342      12 -37.8766      13 -37.8237      14 -37.8724      15 -37.7867
      16 -37.8332      17 -37.8230      18 -37.8314      19 -37.9193      20 -37.7849
      21 -38.1085      22 -37.7830      23 -37.8772      24 -37.9183      25 -37.8117
      26 -37.8093      27 -37.9144      28 -37.8180      29 -37.8822      30 -37.8260
      31 -38.1152      32 -37.9053      33 -68.0835      34 -68.1433      35 -68.1120
      36 -68.2572      37 -68.1312      38 -68.2444      39 -68.1536      40 -68.1195
      41 -68.2614      42 -68.1390      43 -68.2568      44 -68.0736      45 -68.1288
      46 -68.1023      47 -68.1526      48 -68.1250      49 -53.3036      50 -94.6336
      51 -94.8170      52 -94.6740      53 -94.5918      54 -94.6986      55 -94.6703
      56 -94.5802      57 -94.5775      58 -94.6291      59 -94.5839      60 -94.6660
      61 -94.5875      62 -94.7817      63 -94.6676      64 -94.8168      65 -67.9273
      66 -67.6134      67 -68.2107      68 -67.6220      69 -68.2165      70 -67.9871
      71 -67.9290      72 -67.9896      73 -67.9326      74 -67.6206      75 -67.9137
      76 -67.6185      77 -67.9057      78 -67.5902      79 -67.9265      80 -67.5934
```

The point-charge model gives +0.285 eV for the images. Beyond 5.53 Å the 21 far atoms' potentials differ from the model's by −0.017 V, with a scatter of 0.029 V. So E_corr = 0.285 − (+1)(−0.017) = +0.302 eV.

E_defect − E_perfect = −675.7293 − (−668.4000) = −7.329 eV.

With the second sampling of k the same atoms gave this.

```
   1 F= -.67572075E+03 E0= -.67572075E+03  d E =-.116059E-47  mag=    -1.9994
```

There the difference is −675.7207 − (−668.3946) = −7.326 eV. The error bar is √(0.003² + 0.029² + 0.000²), which is rounded to 0.03 eV.

Against the pure elements, with E_F = 0, E_f = −7.329 + (0.302) + (−10.351) − (−11.084) + (+1)(2.018) = −4.28 ± 0.03 eV. It becomes −4.28 + (0.03) − (−4.58) = 0.34 eV when fixed by the rival phases.

##### Charge 0

VASP printed this energy after each step of the relaxation, in eV, and then these last iterations.

```
   1 F= -.66713372E+03 E0= -.66712823E+03  d E =-.109861E-01  mag=    -2.3116
   1 F= -.66998611E+03 E0= -.66998006E+03  d E =-.121020E-01  mag=    -2.2338
   1 F= -.67122941E+03 E0= -.67122427E+03  d E =-.102784E-01  mag=    -2.3881
   1 F= -.67141080E+03 E0= -.67140798E+03  d E =-.564598E-02  mag=    -2.7473
   1 F= -.67160023E+03 E0= -.67159729E+03  d E =-.586982E-02  mag=    -2.7783
   1 F= -.67164385E+03 E0= -.67164127E+03  d E =-.517137E-02  mag=    -2.7813
   1 F= -.67169627E+03 E0= -.67169359E+03  d E =-.535755E-02  mag=    -2.7576
   1 F= -.67170555E+03 E0= -.67170302E+03  d E =-.506756E-02  mag=    -2.8126
   1 F= -.67171549E+03 E0= -.67171297E+03  d E =-.504260E-02  mag=    -2.8241
   1 F= -.67172192E+03 E0= -.67171999E+03  d E =-.385437E-02  mag=    -2.8199
   1 F= -.67172598E+03 E0= -.67172359E+03  d E =-.477932E-02  mag=    -2.8147
   1 F= -.67172801E+03 E0= -.67172565E+03  d E =-.472984E-02  mag=    -2.8161
   1 F= -.67173139E+03 E0= -.67172923E+03  d E =-.432062E-02  mag=    -2.8263

       N       E                     dE             d eps       ncg     rms          rms(c)
...
DAV:  11    -0.671731797863E+03   -0.37434E-03   -0.59793E-03  1280   0.545E-01    0.102E+00
DAV:  12    -0.671731015669E+03    0.78219E-03   -0.74724E-03  1248   0.109E+00    0.621E-01
DAV:  13    -0.671731010435E+03    0.52340E-05   -0.50029E-03  1264   0.835E-01    0.501E-01
DAV:  14    -0.671731076164E+03   -0.65730E-04   -0.31981E-03  1256   0.527E-01    0.294E-01
DAV:  15    -0.671731346899E+03   -0.27073E-03   -0.20754E-03   848   0.224E-01    0.217E-01
DAV:  16    -0.671731390025E+03   -0.43126E-04   -0.56809E-04   560   0.208E-01
   1 F= -.67173139E+03 E0= -.67172923E+03  d E =-.432062E-02  mag=    -2.8263

  free  energy   TOTEN  =      -671.73139002 eV
  energy  without entropy=     -671.72706940  energy(sigma->0) =     -671.72922971
```

It has 1 electron more than the nominal charges would give. It started from PET-MAD's structure, with the bonds round one or two ions bent to hold the extra charge, slightly shaken. In 13 steps F fell by 4.60 eV, E0 ended at −671.7292 eV, and the largest force ended at 0.039 eV/Å. The cell's moment is −2.84 μB, against 0.00 without the defect. The relaxation and the second sampling of k took 136 min of wall time on 16 CPU cores.

Its atoms are H 1 to 32, N 33 to 48, Sc 49, Ni 50 to 64 and Br 65 to 80. These are the relaxed atoms nearest to the defect, and any others that moved far, with the moments that VASP found in their spheres.

| Atom | From the defect (Å) | Offset x, y, z (Å) | Moved (Å) | Moment (μB) |
|---|---|---|---|---|
| Sc49 (the defect's) | 0.00 | 0.00 0.00 0.00 | 0.11 | 0.01 |
| N41 | 2.13 | 0.09 2.13 −0.10 | 0.20 | −0.01 |
| N36 | 2.13 | 0.09 −2.13 −0.11 | 0.20 | −0.01 |
| Br72 | 2.67 | 1.99 0.00 1.78 | 0.07 | 0.08 |
| Br70 | 2.70 | 1.99 0.00 −1.82 | 0.05 | 0.08 |
| Br67 | 2.73 | −2.00 0.00 1.86 | 0.02 | −0.03 |
| H31 | 2.76 | −0.35 2.66 0.65 | 0.29 | 0.00 |
| H6 | 2.76 | −0.26 −2.57 −0.96 | 0.23 | 0.00 |
| H21 | 2.76 | −0.26 2.58 −0.95 | 0.23 | 0.00 |
| H4 | 2.76 | −0.36 −2.66 0.64 | 0.29 | 0.00 |
| Br69 | 2.78 | −2.02 0.00 −1.92 | 0.01 | −0.04 |
| Ni64 | 3.09 | 2.07 2.30 −0.05 | 0.15 | 1.40 |
| Ni51 | 3.10 | 2.07 −2.31 −0.05 | 0.16 | 1.41 |
| H27 | 3.42 | 0.39 1.67 2.96 | 0.04 | 0.00 |

VASP's levels round the last filled one were these, in eV.

```
 spin component 1
 k-point     1 :       0.2300   -0.2300    0.2500
  band No.  band energies     occupation
    186       1.5654      1.00000
    187       1.7095      1.00000
    188       1.8067      1.00000
    189       1.9279      1.00000
    190       2.0938      1.00000
    191       2.1454      1.00000
    192       4.0341      0.08105
    193       4.0884      0.00000
    194       4.1869      0.00000
    195       4.2374      0.00000
    196       4.2865      0.00000
    197       4.3498      0.00000
 spin component 2
 k-point     1 :       0.2300   -0.2300    0.2500
  band No.  band energies     occupation
    189       1.7343      1.00000
    190       1.8173      1.00000
    191       1.8585      1.00000
    192       1.9457      1.00000
    193       1.9770      1.00000
    194       3.9946      0.91784
    195       4.0576      0.00111
    196       4.1509      0.00000
    197       4.2307      0.00000
    198       4.2896      0.00000
    199       4.3519      0.00000
    200       4.4056      0.00000
```

The mean potential at the atoms differs from the perfect cell's so that −0.074 eV is added to each, and the perfect cell's highest filled level, 1.890 eV, is taken away. The shares are from VASP's projections on the atoms.

| Spin | Band | Level (eV) | Filling | Atoms spanned | Largest shares |
|---|---|---|---|---|---|
| up | 190 | 0.13 | 1.00 | 9.8 | Ni64 26%, N38 11%, Ni51 9% |
| up | 191 | 0.18 | 1.00 | 10.8 | Ni51 22%, N43 12%, Ni62 9% |
| up | 192 | 2.07 | 0.08 | 8.1 | Ni60 17%, Ni63 16%, Ni52 14% |
| down | 194 | 2.03 | 0.92 | 3.4 | Ni64 39%, Ni51 37%, Ni56 6% |
| down | 195 | 2.09 | 0.00 | 5.6 | Ni54 29%, Ni59 18%, Ni56 17% |

E_defect − E_perfect = −671.7292 − (−668.4000) = −3.329 eV.

With the second sampling of k the same atoms gave this.

```
   1 F= -.67171918E+03 E0= -.67171569E+03  d E =-.698379E-02  mag=    -2.7873
```

There the difference is −671.7157 − (−668.3946) = −3.321 eV. The error bar is √(0.008² + 0.002²), which is rounded to 0.01 eV.

Against the pure elements, with E_F = 0, E_f = −3.329 + (−10.351) − (−11.084) = −2.60 ± 0.01 eV. It becomes −2.60 + (0.03) − (−4.58) = 2.02 eV when fixed by the rival phases.

##### Charge −1

VASP printed this energy after each step of the relaxation, in eV, and then these last iterations.

```
   1 F= -.66771004E+03 E0= -.66770490E+03  d E =-.102829E-01  mag=    -2.6651
   1 F= -.66771196E+03 E0= -.66770694E+03  d E =-.667712E+03  mag=    -2.6212
   2 F= -.66771610E+03 E0= -.66771087E+03  d E =-.667716E+03  mag=    -2.6502
   1 F= -.66771611E+03 E0= -.66771092E+03  d E =-.103730E-01  mag=    -2.6737
   1 F= -.66771659E+03 E0= -.66771157E+03  d E =-.100415E-01  mag=    -2.6368

       N       E                     dE             d eps       ncg     rms          rms(c)
...
DAV:  10    -0.667716347766E+03   -0.47582E-03   -0.14113E-03   824   0.279E-01    0.650E-01
DAV:  11    -0.667716501054E+03   -0.15329E-03   -0.21499E-03  1040   0.515E-01    0.700E-01
DAV:  12    -0.667716145649E+03    0.35540E-03   -0.55954E-03  1304   0.483E-01    0.141E-01
DAV:  13    -0.667716678367E+03   -0.53272E-03   -0.25076E-03   904   0.288E-01    0.406E-01
DAV:  14    -0.667716506319E+03    0.17205E-03   -0.59204E-04   536   0.255E-01    0.184E-01
DAV:  15    -0.667716591835E+03   -0.85516E-04   -0.10169E-03   656   0.190E-01
   1 F= -.66771659E+03 E0= -.66771157E+03  d E =-.100415E-01  mag=    -2.6368

  free  energy   TOTEN  =      -667.71659184 eV
  energy  without entropy=     -667.70655029  energy(sigma->0) =     -667.71157106
```

It started from the neutral state's atoms. In 5 steps F fell by 0.01 eV, E0 ended at −667.7116 eV, and the largest force ended at 0.033 eV/Å. The cell's moment is −2.62 μB, against 0.00 without the defect. The relaxation and the second sampling of k took 17 min of wall time on 16 CPU cores.

Its atoms are H 1 to 32, N 33 to 48, Sc 49, Ni 50 to 64 and Br 65 to 80. These are the relaxed atoms nearest to the defect, and any others that moved far, with the moments that VASP found in their spheres.

| Atom | From the defect (Å) | Offset x, y, z (Å) | Moved (Å) | Moment (μB) |
|---|---|---|---|---|
| Sc49 (the defect's) | 0.00 | 0.00 0.00 0.00 | 0.12 | 0.02 |
| N41 | 2.13 | 0.08 2.12 −0.10 | 0.19 | −0.01 |
| N36 | 2.13 | 0.07 −2.13 −0.10 | 0.19 | −0.01 |
| Br72 | 2.66 | 1.98 0.00 1.78 | 0.07 | 0.08 |
| Br70 | 2.70 | 1.99 0.00 −1.82 | 0.04 | 0.08 |
| Br67 | 2.73 | −2.01 −0.01 1.85 | 0.02 | −0.03 |
| H31 | 2.75 | −0.36 2.65 0.66 | 0.28 | 0.00 |
| H4 | 2.75 | −0.37 −2.65 0.65 | 0.28 | 0.00 |
| H6 | 2.76 | −0.28 −2.58 −0.94 | 0.22 | 0.00 |
| H21 | 2.76 | −0.28 2.58 −0.94 | 0.23 | 0.00 |
| Br69 | 2.77 | −2.01 0.00 −1.91 | 0.02 | −0.03 |
| Ni64 | 3.09 | 2.06 2.31 −0.04 | 0.17 | 1.32 |
| Ni51 | 3.09 | 2.05 −2.31 −0.05 | 0.16 | 1.35 |
| H27 | 3.41 | 0.37 1.67 2.95 | 0.04 | 0.00 |

VASP's levels round the last filled one were these, in eV.

```
 spin component 1
 k-point     1 :       0.2300   -0.2300    0.2500
  band No.  band energies     occupation
    187       1.7888      1.00000
    188       1.8600      1.00000
    189       1.9863      1.00000
    190       2.1665      1.00000
    191       2.2072      1.00000
    192       4.0069      0.68696
    193       4.0605      0.00048
    194       4.1643      0.00000
    195       4.2212      0.00000
    196       4.2650      0.00000
    197       4.3332      0.00000
    198       4.3401      0.00000
 spin component 2
 k-point     1 :       0.2300   -0.2300    0.2500
  band No.  band energies     occupation
    189       1.8342      1.00000
    190       1.9162      1.00000
    191       1.9389      1.00000
    192       2.0172      1.00000
    193       2.0474      1.00000
    194       3.9453      1.00000
    195       4.0207      0.31256
    196       4.1106      0.00000
    197       4.1931      0.00000
    198       4.2607      0.00000
    199       4.3245      0.00000
    200       4.3949      0.00000
```

The mean potential at the atoms differs from the perfect cell's so that −0.109 eV is added to each, and the perfect cell's highest filled level, 1.890 eV, is taken away. The shares are from VASP's projections on the atoms.

| Spin | Band | Level (eV) | Filling | Atoms spanned | Largest shares |
|---|---|---|---|---|---|
| up | 190 | 0.17 | 1.00 | 11.3 | Ni51 21%, Ni64 15%, N43 8% |
| up | 191 | 0.21 | 1.00 | 10.4 | Ni64 23%, Ni51 13%, N38 9% |
| up | 192 | 2.01 | 0.69 | 7.9 | Ni55 17%, Ni60 16%, Ni52 16% |
| up | 193 | 2.06 | 0.00 | 8 | Ni55 17%, Ni60 17%, Ni63 15% |
| down | 194 | 1.95 | 1.00 | 3.2 | Ni64 41%, Ni51 38%, Ni62 5% |
| down | 195 | 2.02 | 0.31 | 5.9 | Ni54 26%, Ni59 19%, Ni56 18% |

The orbital that holds the electron, or part of it, spans 5.9 atoms and lies near the conduction band's edge, so the electron has gone to the band. From this start the defect doesn't localise that carrier, so this isn't counted as a charge state of its own. The carrier is taken as free, which leaves out any weaker binding.

##### Its transition levels

Its lowest states cross where E_F = (−2.60 − (−4.28))/1 = 1.68 eV, from +1 to 0.

#### The O-on-N substitute, on site N1

##### Charge +1

VASP printed this energy after each step of the relaxation, in eV, and then these last iterations.

```
   1 F= -.66939520E+03 E0= -.66939520E+03  d E =-.395760E-29  mag=     0.0001
   1 F= -.66985841E+03 E0= -.66985841E+03  d E =-.669858E+03  mag=    -0.0008
   2 F= -.66998805E+03 E0= -.66998805E+03  d E =-.669988E+03  mag=     0.0010
   3 F= -.67001366E+03 E0= -.67001366E+03  d E =-.670014E+03  mag=    -0.0004
   4 F= -.67002898E+03 E0= -.67002898E+03  d E =-.670029E+03  mag=    -0.0003
   5 F= -.67003157E+03 E0= -.67003157E+03  d E =-.670032E+03  mag=    -0.0004
   6 F= -.67003374E+03 E0= -.67003374E+03  d E =-.670034E+03  mag=     0.0000
   7 F= -.67003495E+03 E0= -.67003495E+03  d E =-.670035E+03  mag=    -0.0002
   1 F= -.67003602E+03 E0= -.67003602E+03  d E =-.157024E-28  mag=     0.0000

       N       E                     dE             d eps       ncg     rms          rms(c)
DAV:   1    -0.670073346732E+03   -0.67007E+03   -0.19444E+00   816   0.365E+00    0.187E+00
DAV:   2    -0.670062424083E+03    0.10923E-01   -0.11877E-01   968   0.148E+00    0.108E+00
DAV:   3    -0.670042981817E+03    0.19442E-01   -0.24777E-02   840   0.500E-01    0.606E-01
DAV:   4    -0.670034537672E+03    0.84441E-02   -0.50944E-02   852   0.550E-01    0.196E-01
DAV:   5    -0.670035974320E+03   -0.14366E-02   -0.14325E-02   904   0.341E-01    0.243E-01
DAV:   6    -0.670036015382E+03   -0.41062E-04   -0.97587E-04   800   0.154E-01
   1 F= -.67003602E+03 E0= -.67003602E+03  d E =-.157024E-28  mag=     0.0000

  free  energy   TOTEN  =      -670.03601538 eV
  energy  without entropy=     -670.03601538  energy(sigma->0) =     -670.03601538
```

At this charge every ion could keep its nominal one. It started from the perfect crystal's positions, slightly shaken. In 9 steps F fell by 0.64 eV, E0 ended at −670.0360 eV, and the largest force ended at 0.033 eV/Å. The cell's moment is 0.00 μB, against 0.00 without the defect. The relaxation and the second sampling of k took 20 min of wall time on 16 CPU cores.

Its atoms are H 1 to 32, N 33 to 47, O 48, Ni 49 to 64 and Br 65 to 80. These are the relaxed atoms nearest to the defect, and any others that moved far, with the moments that VASP found in their spheres.

| Atom | From the defect (Å) | Offset x, y, z (Å) | Moved (Å) | Moment (μB) |
|---|---|---|---|---|
| O48 (the defect's) | 0.00 | 0.00 0.00 0.00 | 0.20 | 0.02 |
| H15 | 0.99 | −0.43 0.43 0.77 | 0.19 | 0.00 |
| H5 | 0.99 | −0.44 0.43 −0.77 | 0.19 | 0.00 |
| Ni56 | 2.14 | 2.14 0.10 0.00 | 0.06 | 1.65 |
| Ni57 | 2.15 | −0.10 −2.15 0.00 | 0.07 | 1.65 |
| H11 | 3.12 | 0.45 −0.44 3.06 | 0.10 | 0.00 |
| H16 | 3.13 | 0.45 −0.45 −3.07 | 0.11 | 0.00 |
| Br78 | 3.25 | 1.95 −1.95 −1.72 | 0.20 | 0.14 |
| Br80 | 3.25 | 1.95 −1.95 1.71 | 0.20 | 0.14 |
| Br68 | 3.32 | −1.90 1.90 −1.95 | 0.10 | −0.14 |
| Br66 | 3.32 | −1.90 1.90 1.94 | 0.10 | −0.14 |
| Br75 | 3.39 | −1.94 −2.07 1.85 | 0.05 | 0.01 |
| Br65 | 3.39 | 2.07 1.94 1.85 | 0.05 | 0.01 |
| Br77 | 3.39 | −1.94 −2.07 −1.85 | 0.04 | 0.01 |

VASP's levels round the last filled one were these, in eV.

```
 spin component 1
 k-point     1 :       0.2300   -0.2300    0.2500
  band No.  band energies     occupation
    187       1.2716      1.00000
    188       1.5256      1.00000
    189       1.6736      1.00000
    190       1.8821      1.00000
    191       1.8941      1.00000
    192       1.9684      1.00000
    193       4.0561      0.00000
    194       4.1155      0.00000
    195       4.1520      0.00000
    196       4.2838      0.00000
    197       4.3040      0.00000
    198       4.3090      0.00000
 spin component 2
 k-point     1 :       0.2300   -0.2300    0.2500
  band No.  band energies     occupation
    187       1.5727      1.00000
    188       1.6838      1.00000
    189       1.8106      1.00000
    190       1.8418      1.00000
    191       1.8992      1.00000
    192       1.9125      1.00000
    193       3.7641      0.00000
    194       3.9758      0.00000
    195       4.1436      0.00000
    196       4.1567      0.00000
    197       4.2330      0.00000
    198       4.3240      0.00000
```

The mean potential at the atoms differs from the perfect cell's so that +0.028 eV is added to each, and the perfect cell's highest filled level, 1.890 eV, is taken away. The shares are from VASP's projections on the atoms.

| Spin | Band | Level (eV) | Filling | Atoms spanned | Largest shares |
|---|---|---|---|---|---|
| up | 192 | 0.11 | 1.00 | 14.4 | N40 14%, Ni49 13%, Ni64 12% |
| up | 193 | 2.19 | 0.00 | 7.8 | Ni61 18%, Ni53 17%, Ni60 14% |
| down | 192 | 0.05 | 1.00 | 19.8 | Ni50 9%, N38 9%, Ni55 9% |
| down | 193 | 1.90 | 0.00 | 3.4 | Ni57 38%, Ni56 37%, Ni59 8% |

VASP's potentials at the atoms were these, in eV.

```
       1 -37.8253       2 -37.8265       3 -37.9647       4 -37.8266       5 -40.4199
       6 -37.8299       7 -37.9277       8 -37.9676       9 -37.8293      10 -37.8282
      11 -37.8663      12 -37.8264      13 -37.9261      14 -37.8311      15 -40.4243
      16 -37.8639      17 -37.8851      18 -37.8811      19 -37.7861      20 -37.9795
      21 -37.8039      22 -37.9704      23 -37.8905      24 -37.7817      25 -37.9759
      26 -37.9749      27 -37.8163      28 -37.8831      29 -37.8907      30 -37.8791
      31 -37.8034      32 -37.8128      33 -68.1514      34 -68.2891      35 -68.0885
      36 -68.2257      37 -68.0954      38 -68.1095      39 -68.1596      40 -68.1029
      41 -68.1505      42 -68.0787      43 -68.3552      44 -68.2270      45 -68.3528
      46 -68.1151      47 -68.1601      48 -79.3037      49 -94.5945      50 -94.6426
      51 -94.5987      52 -94.7328      53 -94.7338      54 -94.7790      55 -94.6443
      56 -95.1349      57 -95.1376      58 -94.6452      59 -94.7794      60 -94.7332
      61 -94.7341      62 -94.5951      63 -94.6474      64 -94.5938      65 -67.9925
      66 -67.7489      67 -67.9168      68 -67.7476      69 -67.9134      70 -67.5593
      71 -67.9898      72 -67.5621      73 -67.9183      74 -67.6373      75 -67.9969
      76 -67.6391      77 -67.9989      78 -67.8992      79 -67.9115      80 -67.8972
```

The point-charge model gives +0.285 eV for the images. Beyond 5.53 Å the 27 far atoms' potentials differ from the model's by +0.033 V, with a scatter of 0.062 V. So E_corr = 0.285 − (+1)(0.033) = +0.252 eV.

E_defect − E_perfect = −670.0360 − (−668.4000) = −1.636 eV.

With the second sampling of k the same atoms gave this.

```
   1 F= -.67003016E+03 E0= -.67003016E+03  d E =-.490554E-21  mag=     0.0000
```

There the difference is −670.0302 − (−668.3946) = −1.636 eV. The error bar is √(0.000² + 0.062² + 0.002²), which is rounded to 0.06 eV.

Against the pure elements, with E_F = 0, E_f = −1.636 + (0.252) + (−8.919) − (−5.676) + (+1)(2.018) = −2.61 ± 0.06 eV. It becomes −2.61 + (0.03) − (−3.26) = 0.68 eV when fixed by the rival phases.

##### Charge 0

VASP printed this energy after each step of the relaxation, in eV, and then these last iterations.

```
   1 F= -.66395150E+03 E0= -.66395062E+03  d E =-.175629E-02  mag=    -0.9467
   1 F= -.66543760E+03 E0= -.66543760E+03  d E =-.665438E+03  mag=    -0.8682
   2 F= -.66602923E+03 E0= -.66602923E+03  d E =-.666029E+03  mag=    -1.0014
   3 F= -.66611119E+03 E0= -.66611119E+03  d E =-.666111E+03  mag=    -1.0061
   4 F= -.66617622E+03 E0= -.66617622E+03  d E =-.666176E+03  mag=    -0.9993
   5 F= -.66619928E+03 E0= -.66619927E+03  d E =-.666199E+03  mag=    -1.0007
   6 F= -.66621052E+03 E0= -.66621052E+03  d E =-.666211E+03  mag=    -0.9998
   7 F= -.66621652E+03 E0= -.66621652E+03  d E =-.666217E+03  mag=    -0.9996
   8 F= -.66621944E+03 E0= -.66621944E+03  d E =-.666219E+03  mag=    -0.9997
   9 F= -.66622083E+03 E0= -.66622082E+03  d E =-.666221E+03  mag=    -0.9999
  10 F= -.66622153E+03 E0= -.66622152E+03  d E =-.666222E+03  mag=    -0.9997
  11 F= -.66622188E+03 E0= -.66622188E+03  d E =-.666222E+03  mag=    -0.9997
  12 F= -.66622209E+03 E0= -.66622208E+03  d E =-.666222E+03  mag=    -0.9996
   1 F= -.66622206E+03 E0= -.66622206E+03  d E =-.700400E-05  mag=    -0.9999

       N       E                     dE             d eps       ncg     rms          rms(c)
...
DAV:   3    -0.666229984654E+03    0.59056E-02   -0.54816E-02  1096   0.196E+00    0.633E-01
DAV:   4    -0.666223802175E+03    0.61825E-02   -0.24713E-02   996   0.508E-01    0.785E-01
DAV:   5    -0.666223319172E+03    0.48300E-03   -0.59543E-02  1176   0.129E+00    0.136E+00
DAV:   6    -0.666221620642E+03    0.16985E-02   -0.18336E-02  1164   0.877E-01    0.349E-01
DAV:   7    -0.666222058611E+03   -0.43797E-03   -0.14149E-03   800   0.127E-01    0.260E-01
DAV:   8    -0.666222060753E+03   -0.21427E-05   -0.20537E-04   460   0.139E-01
   1 F= -.66622206E+03 E0= -.66622206E+03  d E =-.700400E-05  mag=    -0.9999

  free  energy   TOTEN  =      -666.22206075 eV
  energy  without entropy=     -666.22205375  energy(sigma->0) =     -666.22205725
```

It has 1 electron more than the nominal charges would give. It started from PET-MAD's structure, with the bonds round one or two ions bent to hold the extra charge, slightly shaken. In 14 steps F fell by 2.27 eV, E0 ended at −666.2221 eV, and the largest force ended at 0.045 eV/Å. The cell's moment is −1.00 μB, against 0.00 without the defect. The relaxation and the second sampling of k took 34 min of wall time on 16 CPU cores.

Its atoms are H 1 to 32, N 33 to 47, O 48, Ni 49 to 64 and Br 65 to 80. These are the relaxed atoms nearest to the defect, and any others that moved far, with the moments that VASP found in their spheres.

| Atom | From the defect (Å) | Offset x, y, z (Å) | Moved (Å) | Moment (μB) |
|---|---|---|---|---|
| O48 (the defect's) | 0.00 | 0.00 0.00 0.00 | 0.20 | 0.01 |
| H5 | 0.99 | −0.43 0.43 −0.78 | 0.17 | 0.00 |
| H15 | 0.99 | −0.43 0.44 0.77 | 0.18 | 0.00 |
| Ni57 | 2.13 | −0.08 −2.12 0.00 | 0.05 | 1.36 |
| Ni56 | 2.13 | 2.13 0.08 0.00 | 0.05 | 1.38 |
| H11 | 3.09 | 0.44 −0.44 3.02 | 0.08 | 0.00 |
| H16 | 3.11 | 0.45 −0.44 −3.05 | 0.09 | 0.00 |
| Br80 | 3.32 | 2.01 −2.01 1.71 | 0.11 | 0.14 |
| Br66 | 3.32 | −1.91 1.91 1.94 | 0.10 | −0.13 |
| Br78 | 3.32 | 2.01 −2.01 −1.73 | 0.12 | 0.13 |
| Br68 | 3.33 | −1.91 1.91 −1.95 | 0.10 | −0.13 |
| Br65 | 3.41 | 2.06 1.98 1.87 | 0.02 | −0.02 |
| Br75 | 3.41 | −1.97 −2.06 1.87 | 0.02 | −0.02 |
| Br77 | 3.42 | −1.97 −2.05 −1.89 | 0.03 | −0.02 |

VASP's levels round the last filled one were these, in eV.

```
 spin component 1
 k-point     1 :       0.2300   -0.2300    0.2500
  band No.  band energies     occupation
    187       1.6310      1.00000
    188       1.7571      1.00000
    189       1.8124      1.00000
    190       1.8765      1.00000
    191       2.0069      1.00000
    192       2.0271      1.00000
    193       3.9944      0.00006
    194       4.0519      0.00000
    195       4.0950      0.00000
    196       4.2213      0.00000
    197       4.2498      0.00000
    198       4.2642      0.00000
 spin component 2
 k-point     1 :       0.2300   -0.2300    0.2500
  band No.  band energies     occupation
    188       1.6553      1.00000
    189       1.7606      1.00000
    190       1.7933      1.00000
    191       1.8806      1.00000
    192       1.8900      1.00000
    193       3.8857      0.99994
    194       4.0679      0.00000
    195       4.0811      0.00000
    196       4.2666      0.00000
    197       4.2936      0.00000
    198       4.2989      0.00000
    199       4.3617      0.00000
```

The mean potential at the atoms differs from the perfect cell's so that 0.000 eV is added to each, and the perfect cell's highest filled level, 1.890 eV, is taken away. The shares are from VASP's projections on the atoms.

| Spin | Band | Level (eV) | Filling | Atoms spanned | Largest shares |
|---|---|---|---|---|---|
| up | 191 | 0.12 | 1.00 | 11.9 | N43 15%, Ni59 13%, N45 11% |
| up | 192 | 0.14 | 1.00 | 13.1 | Ni54 16%, N34 11%, Ni59 11% |
| up | 193 | 2.10 | 0.00 | 8 | Ni61 18%, Ni53 16%, Ni60 15% |
| down | 193 | 2.00 | 1.00 | 3.3 | Ni57 39%, Ni56 37%, Ni59 7% |
| down | 194 | 2.18 | 0.00 | 5.2 | Ni49 27%, Ni62 20%, Ni51 19% |

E_defect − E_perfect = −666.2221 − (−668.4000) = 2.178 eV.

With the second sampling of k the same atoms gave this.

```
   1 F= -.66621996E+03 E0= -.66621995E+03  d E =-.141261E-04  mag=    -0.9997
```

There the difference is −666.2200 − (−668.3946) = 2.175 eV. The error bar is √(0.003² + 0.000²), which is rounded to 0.01 eV.

Against the pure elements, with E_F = 0, E_f = 2.178 + (−8.919) − (−5.676) = −1.07 ± 0.01 eV. It becomes −1.07 + (0.03) − (−3.26) = 2.22 eV when fixed by the rival phases.

##### Charge −1

VASP printed this energy after each step of the relaxation, in eV, and then these last iterations.

```
   1 F= -.66222199E+03 E0= -.66221658E+03  d E =-.108191E-01  mag=    -0.5455
   1 F= -.66222868E+03 E0= -.66222437E+03  d E =-.662229E+03  mag=    -0.3560
   2 F= -.66222988E+03 E0= -.66222556E+03  d E =-.662230E+03  mag=    -0.3760
   3 F= -.66223068E+03 E0= -.66222640E+03  d E =-.662231E+03  mag=    -0.3787
   1 F= -.66223075E+03 E0= -.66222632E+03  d E =-.885060E-02  mag=    -0.4027

       N       E                     dE             d eps       ncg     rms          rms(c)
...
DAV:   9    -0.662232337932E+03    0.10773E-03   -0.23137E-03  1008   0.472E-01    0.105E+00
DAV:  10    -0.662231498062E+03    0.83987E-03   -0.19884E-03   896   0.549E-01    0.927E-01
DAV:  11    -0.662230591328E+03    0.90673E-03   -0.25136E-03  1120   0.542E-01    0.630E-01
DAV:  12    -0.662230253479E+03    0.33785E-03   -0.52508E-03  1032   0.923E-01    0.239E-01
DAV:  13    -0.662230760599E+03   -0.50712E-03   -0.37729E-03  1080   0.455E-01    0.156E-01
DAV:  14    -0.662230745272E+03    0.15327E-04   -0.21595E-04   432   0.105E-01
   1 F= -.66223075E+03 E0= -.66222632E+03  d E =-.885060E-02  mag=    -0.4027

  free  energy   TOTEN  =      -662.23074527 eV
  energy  without entropy=     -662.22189467  energy(sigma->0) =     -662.22631997
```

It started from the neutral state's atoms. In 5 steps F fell by 0.01 eV, E0 ended at −662.2263 eV, and the largest force ended at 0.016 eV/Å. The cell's moment is −0.41 μB, against 0.00 without the defect. The relaxation and the second sampling of k took 18 min of wall time on 16 CPU cores.

Its atoms are H 1 to 32, N 33 to 47, O 48, Ni 49 to 64 and Br 65 to 80. These are the relaxed atoms nearest to the defect, and any others that moved far, with the moments that VASP found in their spheres.

| Atom | From the defect (Å) | Offset x, y, z (Å) | Moved (Å) | Moment (μB) |
|---|---|---|---|---|
| O48 (the defect's) | 0.00 | 0.00 0.00 0.00 | 0.20 | 0.01 |
| H5 | 0.99 | −0.43 0.43 −0.77 | 0.18 | 0.00 |
| H15 | 0.99 | −0.43 0.44 0.77 | 0.19 | 0.00 |
| Ni57 | 2.13 | −0.10 −2.13 0.00 | 0.06 | 1.34 |
| Ni56 | 2.13 | 2.13 0.09 0.00 | 0.05 | 1.35 |
| H11 | 3.10 | 0.45 −0.45 3.03 | 0.09 | 0.00 |
| H16 | 3.11 | 0.45 −0.46 −3.05 | 0.09 | 0.00 |
| Br66 | 3.31 | −1.90 1.90 1.94 | 0.11 | −0.13 |
| Br68 | 3.32 | −1.90 1.90 −1.95 | 0.11 | −0.13 |
| Br80 | 3.33 | 2.02 −2.02 1.72 | 0.11 | 0.13 |
| Br78 | 3.34 | 2.02 −2.02 −1.73 | 0.11 | 0.13 |
| Br65 | 3.40 | 2.06 1.97 1.86 | 0.03 | −0.01 |
| Br75 | 3.41 | −1.97 −2.06 1.87 | 0.03 | −0.01 |
| Br71 | 3.41 | 2.06 1.97 −1.87 | 0.03 | −0.01 |

VASP's levels round the last filled one were these, in eV.

```
 spin component 1
 k-point     1 :       0.2300   -0.2300    0.2500
  band No.  band energies     occupation
    188       1.7665      1.00000
    189       1.8019      1.00000
    190       1.8922      1.00000
    191       1.9939      1.00000
    192       2.0189      1.00000
    193       3.9872      0.79432
    194       4.0454      0.00049
    195       4.0937      0.00000
    196       4.2155      0.00000
    197       4.2432      0.00000
    198       4.2575      0.00000
    199       4.3188      0.00000
 spin component 2
 k-point     1 :       0.2300   -0.2300    0.2500
  band No.  band energies     occupation
    188       1.7801      1.00000
    189       1.8977      1.00000
    190       1.9245      1.00000
    191       1.9776      1.00000
    192       1.9904      1.00000
    193       3.8313      1.00000
    194       4.0129      0.15859
    195       4.0225      0.04661
    196       4.2150      0.00000
    197       4.2411      0.00000
    198       4.2523      0.00000
    199       4.3096      0.00000
```

The mean potential at the atoms differs from the perfect cell's so that −0.037 eV is added to each, and the perfect cell's highest filled level, 1.890 eV, is taken away. The shares are from VASP's projections on the atoms.

| Spin | Band | Level (eV) | Filling | Atoms spanned | Largest shares |
|---|---|---|---|---|---|
| up | 193 | 2.06 | 0.79 | 8.1 | Ni61 17%, Ni53 16%, Ni60 14% |
| up | 194 | 2.12 | 0.00 | 8.3 | Ni52 15%, Ni60 15%, Ni53 14% |
| down | 193 | 1.90 | 1.00 | 3.4 | Ni57 39%, Ni56 36%, Ni54 7% |
| down | 194 | 2.09 | 0.16 | 6.3 | Ni49 23%, Ni56 22%, Ni62 17% |

The orbital that holds the electron, or part of it, spans 6.3 atoms and lies near the conduction band's edge, so the electron has gone to the band. From this start the defect doesn't localise that carrier, so this isn't counted as a charge state of its own. The carrier is taken as free, which leaves out any weaker binding.

##### Its transition levels

Its lowest states cross where E_F = (−1.07 − (−2.61))/1 = 1.54 eV, from +1 to 0.

#### The Li-on-Ni substitute, on site Ni1

##### Charge +1

VASP printed this energy after each step of the relaxation, in eV, and then these last iterations.

```
   1 F= -.66207322E+03 E0= -.66207090E+03  d E =-.463168E-02  mag=    -3.8190
   1 F= -.66212150E+03 E0= -.66212150E+03  d E =-.662121E+03  mag=    -3.9990
   2 F= -.66214871E+03 E0= -.66214871E+03  d E =-.662149E+03  mag=    -4.0009
   3 F= -.66215194E+03 E0= -.66215194E+03  d E =-.662152E+03  mag=    -3.9995
   4 F= -.66215580E+03 E0= -.66215580E+03  d E =-.662156E+03  mag=    -3.9990
   5 F= -.66215674E+03 E0= -.66215674E+03  d E =-.662157E+03  mag=    -3.9999
   6 F= -.66215769E+03 E0= -.66215769E+03  d E =-.662158E+03  mag=    -3.9996
   1 F= -.66215819E+03 E0= -.66215819E+03  d E =-.130241E-10  mag=    -4.0000

       N       E                     dE             d eps       ncg     rms          rms(c)
...
DAV:   2    -0.662182465749E+03    0.11844E-01   -0.11813E-01  1104   0.204E+00    0.108E+00
DAV:   3    -0.662165510283E+03    0.16955E-01   -0.23611E-02  1032   0.681E-01    0.642E-01
DAV:   4    -0.662158293287E+03    0.72170E-02   -0.33785E-02   864   0.525E-01    0.343E-01
DAV:   5    -0.662158185395E+03    0.10789E-03   -0.11485E-02  1072   0.407E-01    0.274E-01
DAV:   6    -0.662158156046E+03    0.29349E-04   -0.40448E-03  1104   0.320E-01    0.126E-01
DAV:   7    -0.662158193707E+03   -0.37660E-04   -0.58133E-04   560   0.149E-01
   1 F= -.66215819E+03 E0= -.66215819E+03  d E =-.130241E-10  mag=    -4.0000

  free  energy   TOTEN  =      -662.15819371 eV
  energy  without entropy=     -662.15819371  energy(sigma->0) =     -662.15819371
```

It has 2 holes more than the nominal charges would give. It started from the neutral state's atoms. In 8 steps F fell by 0.08 eV, E0 ended at −662.1582 eV, and the largest force ended at 0.026 eV/Å. The cell's moment is −4.00 μB, against 0.00 without the defect. The relaxation and the second sampling of k took 16 min of wall time on 16 CPU cores.

Its atoms are H 1 to 32, Li 33, N 34 to 49, Ni 50 to 64 and Br 65 to 80. These are the relaxed atoms nearest to the defect, and any others that moved far, with the moments that VASP found in their spheres.

| Atom | From the defect (Å) | Offset x, y, z (Å) | Moved (Å) | Moment (μB) |
|---|---|---|---|---|
| Li33 (the defect's) | 0.00 | 0.00 0.00 0.00 | 0.03 | −0.01 |
| N37 | 2.04 | 0.30 −2.02 −0.02 | 0.12 | −0.20 |
| N42 | 2.05 | 0.28 2.03 −0.01 | 0.09 | −0.22 |
| H21 | 2.65 | −0.12 2.52 −0.81 | 0.15 | 0.00 |
| H6 | 2.65 | −0.08 −2.52 −0.82 | 0.20 | 0.00 |
| H31 | 2.66 | −0.12 2.53 0.79 | 0.16 | 0.00 |
| H4 | 2.67 | −0.08 −2.55 0.78 | 0.22 | 0.00 |
| Br67 | 2.69 | −1.92 0.02 1.89 | 0.04 | −0.07 |
| Br69 | 2.70 | −1.92 0.02 −1.90 | 0.04 | −0.07 |
| Br72 | 2.85 | 2.26 −0.01 1.73 | 0.10 | 0.11 |
| Br70 | 2.85 | 2.26 −0.02 −1.74 | 0.11 | 0.11 |
| Ni51 | 3.05 | 2.20 −2.11 −0.02 | 0.03 | 1.24 |
| Ni64 | 3.06 | 2.19 2.14 −0.01 | 0.03 | 1.36 |
| H2 | 3.42 | 0.51 −1.66 2.95 | 0.01 | 0.00 |

VASP's levels round the last filled one were these, in eV.

```
 spin component 1
 k-point     1 :       0.2300   -0.2300    0.2500
  band No.  band energies     occupation
    180       1.0646      1.00000
    181       1.0864      1.00000
    182       1.4978      1.00000
    183       1.6171      1.00000
    184       1.7250      1.00000
    185       1.7776      1.00000
    186       1.9728      0.00000
    187       2.0402      0.00000
    188       3.9135      0.00000
    189       3.9715      0.00000
    190       4.0495      0.00000
    191       4.1347      0.00000
 spin component 2
 k-point     1 :       0.2300   -0.2300    0.2500
  band No.  band energies     occupation
    184       1.4047      1.00000
    185       1.5514      1.00000
    186       1.6106      1.00000
    187       1.7133      1.00000
    188       1.7478      1.00000
    189       1.7913      1.00000
    190       3.3121      0.00000
    191       3.5088      0.00000
    192       3.5339      0.00000
    193       3.7607      0.00000
    194       3.9299      0.00000
    195       4.0759      0.00000
```

The mean potential at the atoms differs from the perfect cell's so that +0.162 eV is added to each, and the perfect cell's highest filled level, 1.890 eV, is taken away. The shares are from VASP's projections on the atoms.

| Spin | Band | Level (eV) | Filling | Atoms spanned | Largest shares |
|---|---|---|---|---|---|
| up | 185 | 0.05 | 1.00 | 17.2 | Ni54 11%, Ni57 10%, N34 10% |
| up | 186 | 0.24 | 0.00 | 9.2 | Ni64 22%, N42 20%, Br79 7% |
| up | 187 | 0.31 | 0.00 | 6.9 | Ni51 29%, N37 20%, N44 6% |
| down | 189 | 0.06 | 1.00 | 20.3 | Ni52 9%, Ni60 9%, Ni63 8% |
| down | 190 | 1.58 | 0.00 | 2.1 | Ni51 66%, Ni64 20% |
| down | 191 | 1.78 | 0.00 | 2 | Ni64 67%, Ni51 19%, Br72 3% |
| down | 192 | 1.81 | 0.00 | 2.4 | Ni51 64%, Ni64 7%, N44 4% |

VASP's potentials at the atoms were these, in eV.

```
       1 -38.0049       2 -38.0043       3 -38.0757       4 -38.2853       5 -37.9946
       6 -38.2907       7 -37.9788       8 -38.0766       9 -38.2594      10 -38.2606
      11 -38.0046      12 -38.0002      13 -37.9803      14 -37.9932      15 -37.9964
      16 -38.0022      17 -37.9906      18 -37.9961      19 -38.3554      20 -38.0142
      21 -38.2890      22 -38.0099      23 -37.9871      24 -38.3560      25 -37.9982
      26 -38.0001      27 -38.0238      28 -37.9800      29 -37.9839      30 -37.9832
      31 -38.2864      32 -38.0256      33 -27.8190      34 -68.3124      35 -68.3147
      36 -68.4638      37 -68.7763      38 -68.2879      39 -68.7265      40 -68.3370
      41 -68.2905      42 -68.7857      43 -68.3128      44 -68.8903      45 -68.3474
      46 -68.2862      47 -68.3302      48 -68.3390      49 -68.2877      50 -94.9151
      51 -95.4790      52 -94.7413      53 -94.8962      54 -94.7920      55 -94.7603
      56 -94.8631      57 -94.7667      58 -94.9154      59 -94.9220      60 -94.7444
      61 -94.8928      62 -94.8779      63 -94.7589      64 -95.4071      65 -68.3382
      66 -67.7819      67 -67.8227      68 -67.7766      69 -67.8193      70 -67.8652
      71 -68.3422      72 -67.8532      73 -68.3579      74 -67.7850      75 -68.0298
      76 -67.7793      77 -68.0375      78 -67.7510      79 -68.3623      80 -67.7416
```

The point-charge model gives +0.285 eV for the images. Beyond 5.53 Å the 19 far atoms' potentials differ from the model's by +0.193 V, with a scatter of 0.052 V. So E_corr = 0.285 − (+1)(0.193) = +0.092 eV.

E_defect − E_perfect = −662.1582 − (−668.4000) = 6.242 eV.

With the second sampling of k the same atoms gave this.

```
   1 F= -.66214436E+03 E0= -.66214436E+03  d E =-.326623E-10  mag=    -4.0071
```

There the difference is −662.1444 − (−668.3946) = 6.250 eV. The error bar is √(0.008² + 0.052² + 0.001²), which is rounded to 0.06 eV.

Against the pure elements, with E_F = 0, E_f = 6.242 + (0.092) + (−10.351) − (−2.315) + (+1)(2.018) = 0.32 ± 0.06 eV. It becomes 0.32 + (0.03) − (−2.14) = 2.48 eV when fixed by the rival phases.

##### Charge 0

VASP printed this energy after each step of the relaxation, in eV, and then these last iterations.

```
   1 F= -.65634769E+03 E0= -.65634725E+03  d E =-.892315E-03  mag=    -3.0000
   1 F= -.65876019E+03 E0= -.65875863E+03  d E =-.658760E+03  mag=    -3.0000
   2 F= -.65979600E+03 E0= -.65979439E+03  d E =-.659796E+03  mag=    -3.0000
   3 F= -.65996300E+03 E0= -.65996185E+03  d E =-.659963E+03  mag=    -3.0000
   4 F= -.66007114E+03 E0= -.66007095E+03  d E =-.660071E+03  mag=    -3.0000
   5 F= -.66014343E+03 E0= -.66014295E+03  d E =-.660143E+03  mag=    -3.0000
   6 F= -.66017698E+03 E0= -.66017588E+03  d E =-.660177E+03  mag=    -3.0000
   7 F= -.66018700E+03 E0= -.66018664E+03  d E =-.660187E+03  mag=    -3.0000
   8 F= -.66019497E+03 E0= -.66019463E+03  d E =-.660195E+03  mag=    -3.0000
   9 F= -.66019707E+03 E0= -.66019664E+03  d E =-.660197E+03  mag=    -3.0000
  10 F= -.66020495E+03 E0= -.66020450E+03  d E =-.660205E+03  mag=    -3.0000
  11 F= -.66020239E+03 E0= -.66020201E+03  d E =-.660202E+03  mag=    -3.0000
  12 F= -.66020502E+03 E0= -.66020463E+03  d E =-.660205E+03  mag=    -3.0000
  13 F= -.66020584E+03 E0= -.66020550E+03  d E =-.660206E+03  mag=    -3.0000
  14 F= -.66021055E+03 E0= -.66021022E+03  d E =-.660211E+03  mag=    -3.0000
  15 F= -.66020839E+03 E0= -.66020813E+03  d E =-.660208E+03  mag=    -3.0000
  16 F= -.66020939E+03 E0= -.66020911E+03  d E =-.660209E+03  mag=    -3.0000
  17 F= -.66020859E+03 E0= -.66020827E+03  d E =-.660209E+03  mag=    -3.0000
   1 F= -.66021082E+03 E0= -.66021050E+03  d E =-.643483E-03  mag=    -3.0000

       N       E                     dE             d eps       ncg     rms          rms(c)
DAV:   1    -0.660211386381E+03   -0.66021E+03   -0.63049E-03   448   0.102E-01    0.840E-01
DAV:   2    -0.660210737500E+03    0.64888E-03   -0.10336E-03   440   0.908E-02    0.543E-01
DAV:   3    -0.660210817579E+03   -0.80079E-04   -0.15449E-04   400   0.355E-02
   1 F= -.66021082E+03 E0= -.66021050E+03  d E =-.643483E-03  mag=    -3.0000

  free  energy   TOTEN  =      -660.21081758 eV
  energy  without entropy=     -660.21017410  energy(sigma->0) =     -660.21049584
```

It has 1 hole more than the nominal charges would give. It started from PET-MAD's structure, with the bonds round one or two ions bent to hold the extra charge, slightly shaken. In 19 steps F fell by 3.86 eV, E0 ended at −660.2105 eV, and the largest force ended at 0.085 eV/Å. The cell's moment is −3.00 μB, against 0.00 without the defect. The relaxation and the second sampling of k took 59 min of wall time on 16 CPU cores.

Its atoms are H 1 to 32, Li 33, N 34 to 49, Ni 50 to 64 and Br 65 to 80. These are the relaxed atoms nearest to the defect, and any others that moved far, with the moments that VASP found in their spheres.

| Atom | From the defect (Å) | Offset x, y, z (Å) | Moved (Å) | Moment (μB) |
|---|---|---|---|---|
| Li33 (the defect's) | 0.00 | 0.00 0.00 0.00 | 0.05 | −0.01 |
| N37 | 2.01 | 0.28 −1.99 −0.02 | 0.08 | −0.15 |
| N42 | 2.02 | 0.28 2.01 −0.01 | 0.05 | −0.14 |
| H6 | 2.60 | −0.13 −2.46 −0.83 | 0.12 | 0.00 |
| H4 | 2.61 | −0.14 −2.49 0.77 | 0.14 | 0.00 |
| H21 | 2.62 | −0.14 2.48 −0.82 | 0.10 | 0.00 |
| H31 | 2.62 | −0.15 2.50 0.78 | 0.11 | 0.00 |
| Br67 | 2.70 | −1.92 0.01 1.90 | 0.06 | −0.07 |
| Br69 | 2.71 | −1.92 0.02 −1.91 | 0.05 | −0.07 |
| Br72 | 2.89 | 2.29 0.02 1.77 | 0.10 | 0.12 |
| Br70 | 2.90 | 2.29 0.01 −1.78 | 0.10 | 0.12 |
| Ni51 | 3.04 | 2.20 −2.09 −0.01 | 0.04 | 1.53 |
| Ni64 | 3.04 | 2.20 2.11 −0.01 | 0.06 | 1.53 |
| H2 | 3.39 | 0.51 −1.65 2.91 | 0.04 | 0.00 |

VASP's levels round the last filled one were these, in eV.

```
 spin component 1
 k-point     1 :       0.2300   -0.2300    0.2500
  band No.  band energies     occupation
    181       1.0627      1.00000
    182       1.5109      1.00000
    183       1.5897      1.00000
    184       1.7169      1.00000
    185       1.7446      1.00000
    186       1.9106      0.99165
    187       1.9783      0.00835
    188       3.8911      0.00000
    189       3.9460      0.00000
    190       4.0542      0.00000
    191       4.1268      0.00000
    192       4.1483      0.00000
 spin component 2
 k-point     1 :       0.2300   -0.2300    0.2500
  band No.  band energies     occupation
    184       1.4561      1.00000
    185       1.5740      1.00000
    186       1.6437      1.00000
    187       1.7247      1.00000
    188       1.7584      1.00000
    189       1.7723      1.00000
    190       3.7953      0.00000
    191       3.8986      0.00000
    192       3.9535      0.00000
    193       4.1086      0.00000
    194       4.1430      0.00000
    195       4.1768      0.00000
```

The mean potential at the atoms differs from the perfect cell's so that +0.123 eV is added to each, and the perfect cell's highest filled level, 1.890 eV, is taken away. The shares are from VASP's projections on the atoms.

| Spin | Band | Level (eV) | Filling | Atoms spanned | Largest shares |
|---|---|---|---|---|---|
| up | 186 | 0.14 | 0.99 | 12.4 | Ni51 15%, N37 13%, Ni64 13% |
| up | 187 | 0.21 | 0.01 | 10.2 | N37 17%, N42 16%, Ni51 13% |
| down | 189 | 0.00 | 1.00 | 27.7 | N46 7%, Ni60 7%, Ni55 5% |
| down | 190 | 2.03 | 0.00 | 2.3 | Ni64 63%, Ni51 19%, Ni62 6% |

E_defect − E_perfect = −660.2105 − (−668.4000) = 8.189 eV.

With the second sampling of k the same atoms gave this.

```
   1 F= -.66020552E+03 E0= -.66020532E+03  d E =-.394408E-03  mag=    -3.0000
```

There the difference is −660.2053 − (−668.3946) = 8.189 eV. The error bar is √(0.000² + 0.006²), which is rounded to 0.01 eV.

Against the pure elements, with E_F = 0, E_f = 8.189 + (−10.351) − (−2.315) = 0.15 ± 0.01 eV. It becomes 0.15 + (0.03) − (−2.14) = 2.32 eV when fixed by the rival phases.

##### Charge −1

VASP printed this energy after each step of the relaxation, in eV, and then these last iterations.

```
   1 F= -.65792179E+03 E0= -.65792179E+03  d E =-.119815E-16  mag=    -2.0000
   1 F= -.65812895E+03 E0= -.65812895E+03  d E =-.658129E+03  mag=    -1.9997
   2 F= -.65817556E+03 E0= -.65817556E+03  d E =-.658176E+03  mag=    -2.0002
   3 F= -.65819187E+03 E0= -.65819187E+03  d E =-.658192E+03  mag=    -2.0001
   4 F= -.65819847E+03 E0= -.65819847E+03  d E =-.658198E+03  mag=    -2.0001
   5 F= -.65820110E+03 E0= -.65820110E+03  d E =-.658201E+03  mag=    -2.0002
   6 F= -.65820405E+03 E0= -.65820405E+03  d E =-.658204E+03  mag=    -2.0001
   7 F= -.65820497E+03 E0= -.65820497E+03  d E =-.658205E+03  mag=    -1.9999
   8 F= -.65820634E+03 E0= -.65820634E+03  d E =-.658206E+03  mag=    -2.0000
   9 F= -.65820668E+03 E0= -.65820668E+03  d E =-.658207E+03  mag=    -2.0000
  10 F= -.65820733E+03 E0= -.65820733E+03  d E =-.658207E+03  mag=    -1.9999
  11 F= -.65820703E+03 E0= -.65820703E+03  d E =-.658207E+03  mag=    -2.0000
  12 F= -.65820782E+03 E0= -.65820782E+03  d E =-.658208E+03  mag=    -2.0000
   1 F= -.65820773E+03 E0= -.65820773E+03  d E =-.503963E-22  mag=    -2.0000

       N       E                     dE             d eps       ncg     rms          rms(c)
DAV:   1    -0.658231502877E+03   -0.65823E+03   -0.17385E+00   820   0.346E+00    0.157E+00
DAV:   2    -0.658222729340E+03    0.87735E-02   -0.83118E-02  1096   0.142E+00    0.882E-01
DAV:   3    -0.658211933946E+03    0.10795E-01   -0.14909E-02  1000   0.422E-01    0.532E-01
DAV:   4    -0.658206706040E+03    0.52279E-02   -0.31871E-02   864   0.463E-01    0.193E-01
DAV:   5    -0.658207740772E+03   -0.10347E-02   -0.99654E-03   992   0.341E-01    0.213E-01
DAV:   6    -0.658207727102E+03    0.13670E-04   -0.40937E-04   528   0.159E-01
   1 F= -.65820773E+03 E0= -.65820773E+03  d E =-.503963E-22  mag=    -2.0000

  free  energy   TOTEN  =      -658.20772710 eV
  energy  without entropy=     -658.20772710  energy(sigma->0) =     -658.20772710
```

At this charge every ion could keep its nominal one. It started from the perfect crystal's positions, slightly shaken. In 14 steps F fell by 0.29 eV, E0 ended at −658.2077 eV, and the largest force ended at 0.037 eV/Å. The cell's moment is −2.00 μB, against 0.00 without the defect. The relaxation and the second sampling of k took 13 min of wall time on 16 CPU cores.

Its atoms are H 1 to 32, Li 33, N 34 to 49, Ni 50 to 64 and Br 65 to 80. These are the relaxed atoms nearest to the defect, and any others that moved far, with the moments that VASP found in their spheres.

| Atom | From the defect (Å) | Offset x, y, z (Å) | Moved (Å) | Moment (μB) |
|---|---|---|---|---|
| Li33 (the defect's) | 0.00 | 0.00 0.00 0.00 | 0.16 | 0.00 |
| N42 | 1.98 | 0.38 1.95 0.00 | 0.02 | 0.01 |
| N37 | 1.99 | 0.38 −1.95 0.00 | 0.02 | 0.01 |
| H31 | 2.57 | −0.02 2.44 0.80 | 0.09 | 0.00 |
| H6 | 2.57 | −0.02 −2.45 −0.79 | 0.09 | 0.00 |
| H21 | 2.57 | −0.02 2.45 −0.79 | 0.09 | 0.00 |
| H4 | 2.58 | −0.02 −2.45 0.80 | 0.09 | 0.00 |
| Br69 | 2.68 | −1.86 0.00 −1.94 | 0.12 | −0.05 |
| Br67 | 2.69 | −1.86 0.00 1.94 | 0.12 | −0.05 |
| Br70 | 3.02 | 2.43 0.00 −1.79 | 0.13 | 0.13 |
| Br72 | 3.02 | 2.42 0.00 1.80 | 0.12 | 0.13 |
| Ni51 | 3.09 | 2.30 −2.06 0.00 | 0.09 | 1.68 |
| Ni64 | 3.09 | 2.30 2.06 0.00 | 0.08 | 1.68 |
| H32 | 3.39 | 0.60 1.68 −2.88 | 0.09 | 0.00 |

VASP's levels round the last filled one were these, in eV.

```
 spin component 1
 k-point     1 :       0.2300   -0.2300    0.2500
  band No.  band energies     occupation
    182       1.4596      1.00000
    183       1.5259      1.00000
    184       1.6726      1.00000
    185       1.7670      1.00000
    186       1.9870      1.00000
    187       2.0806      1.00000
    188       3.8521      0.00000
    189       3.9056      0.00000
    190       4.0152      0.00000
    191       4.1017      0.00000
    192       4.1173      0.00000
    193       4.1373      0.00000
 spin component 2
 k-point     1 :       0.2300   -0.2300    0.2500
  band No.  band energies     occupation
    184       1.5663      1.00000
    185       1.6312      1.00000
    186       1.6955      1.00000
    187       1.7687      1.00000
    188       1.7932      1.00000
    189       1.9656      1.00000
    190       3.8292      0.00000
    191       4.0432      0.00000
    192       4.0544      0.00000
    193       4.0975      0.00000
    194       4.1937      0.00000
    195       4.3616      0.00000
```

The mean potential at the atoms differs from the perfect cell's so that +0.087 eV is added to each, and the perfect cell's highest filled level, 1.890 eV, is taken away. The shares are from VASP's projections on the atoms.

| Spin | Band | Level (eV) | Filling | Atoms spanned | Largest shares |
|---|---|---|---|---|---|
| up | 186 | 0.18 | 1.00 | 9.5 | N37 18%, Ni51 17%, N42 13% |
| up | 187 | 0.28 | 1.00 | 7.8 | N42 23%, N37 20%, Ni64 13% |
| up | 188 | 2.05 | 0.00 | 7.9 | Ni58 19%, Ni50 19%, Ni53 12% |
| down | 189 | 0.16 | 1.00 | 11.6 | N42 24%, N37 9%, Ni64 7% |
| down | 190 | 2.03 | 0.00 | 4.3 | Ni59 28%, Ni56 27%, Ni57 23% |

VASP's potentials at the atoms were these, in eV.

```
       1 -38.1049       2 -38.1067       3 -38.2040       4 -37.3927       5 -38.2143
       6 -37.3976       7 -38.1465       8 -38.2053       9 -38.0798      10 -38.0828
      11 -38.1750      12 -38.0896      13 -38.1463      14 -38.0866      15 -38.2105
      16 -38.1744      17 -38.1636      18 -38.1667      19 -38.0889      20 -38.2086
      21 -37.4032      22 -38.2054      23 -38.0928      24 -38.0813      25 -38.1928
      26 -38.1971      27 -38.1129      28 -38.1445      29 -38.0934      30 -38.1418
      31 -37.4059      32 -38.1130      33 -26.8880      34 -68.4606      35 -68.4003
      36 -68.4579      37 -67.2226      38 -68.3622      39 -68.2675      40 -68.4189
      41 -68.3541      42 -67.2421      43 -68.4045      44 -68.2738      45 -68.4547
      46 -68.3640      47 -68.4462      48 -68.4132      49 -68.3631      50 -94.9160
      51 -94.5826      52 -94.8531      53 -94.8520      54 -94.8756      55 -94.8491
      56 -94.9382      57 -94.9245      58 -94.9168      59 -94.9426      60 -94.8493
      61 -94.8500      62 -94.7229      63 -94.8533      64 -94.5870      65 -68.1072
      66 -67.8762      67 -67.8515      68 -67.8832      69 -67.8469      70 -67.5053
      71 -68.1149      72 -67.5030      73 -68.1128      74 -67.8780      75 -68.1356
      76 -67.8894      77 -68.1374      78 -67.9368      79 -68.1209      80 -67.9354
```

The point-charge model gives +0.285 eV for the images. Beyond 5.53 Å the 21 far atoms' potentials differ from the model's by +0.100 V, with a scatter of 0.042 V. So E_corr = 0.285 − (−1)(0.100) = +0.385 eV.

E_defect − E_perfect = −658.2077 − (−668.4000) = 10.192 eV.

With the second sampling of k the same atoms gave this.

```
   1 F= -.65820164E+03 E0= -.65820164E+03  d E =-.739601E-12  mag=    -2.0000
```

There the difference is −658.2016 − (−668.3946) = 10.193 eV. The error bar is √(0.001² + 0.042² + 0.001²), which is rounded to 0.04 eV.

Against the pure elements, with E_F = 0, E_f = 10.192 + (0.385) + (−10.351) − (−2.315) + (−1)(2.018) = 0.52 ± 0.04 eV. It becomes 0.52 + (0.03) − (−2.14) = 2.69 eV when fixed by the rival phases.

##### Its transition levels

Its lowest states cross where E_F = (0.52 − (0.15))/1 = 0.37 eV, from 0 to −1.

### All the dopants' energies

| Dopant | Charge | fixed by the rival phases (eV) | Error bar (eV) |
|---|---|---|---|
| Se-on-Br substitute | +1 | 1.23 | 0.03 |
| Se-on-Br substitute | 0 | 1.19 | 0.01 |
| Se-on-Br substitute | −1 | 2.02 | 0.04 |
| Sc-on-Ni substitute | +1 | 0.34 | 0.03 |
| Sc-on-Ni substitute | 0 | 2.02 | 0.01 |
| O-on-N substitute | +1 | 0.68 | 0.06 |
| O-on-N substitute | 0 | 2.22 | 0.01 |
| Li-on-Ni substitute | +1 | 2.48 | 0.06 |
| Li-on-Ni substitute | 0 | 2.32 | 0.01 |
| Li-on-Ni substitute | −1 | 2.69 | 0.04 |

These are for a Fermi level at the valence band's top. A value that stays negative at the crystal's own Fermi level means that the dopant would alloy with it, or form a compound that wasn't counted.

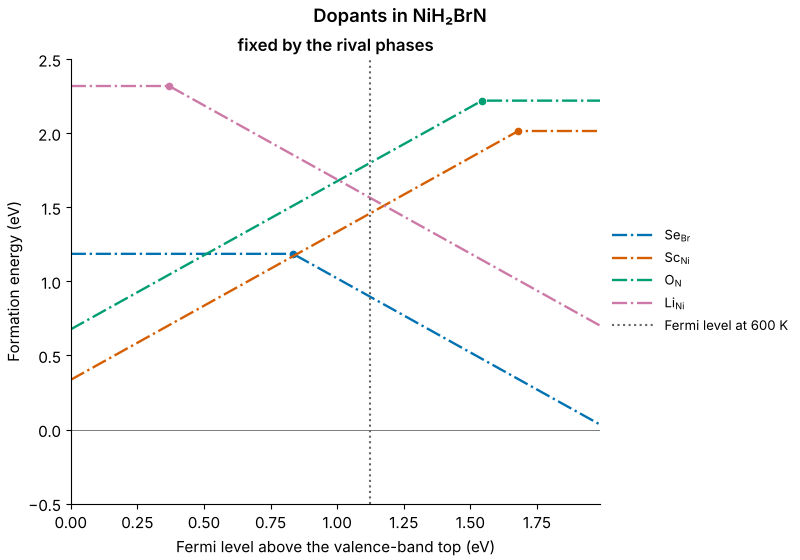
Each dopant's formation energy against the Fermi level, in the lowest of the charge states that gave an energy, at the chemical potentials that the neighbouring phases fix. A line's slope is the charge, and a dot is a transition level. Each dopant is as rich as its element and the binaries that were calculated allow, and its subscript is the site that it takes, or i between the sites. The dotted line is the Fermi level at which the undoped crystal is neutral at 600 K. Lines above 2.5 eV or below −0.5 eV are cut off.

| Dopant | Transition levels (eV above the valence band's top) |
|---|---|
| Se-on-Br substitute | (0/−1) at 0.83 ± 0.04; at 0 the hole is mainly on a host Ni |
| Sc-on-Ni substitute | (+1/0) at 1.68 ± 0.03; at 0 the electron is mainly on a host Ni |
| O-on-N substitute | (+1/0) at 1.54 ± 0.06; at 0 the electron is mainly on a host Ni |
| Li-on-Ni substitute | (0/−1) at 0.37 ± 0.04 |

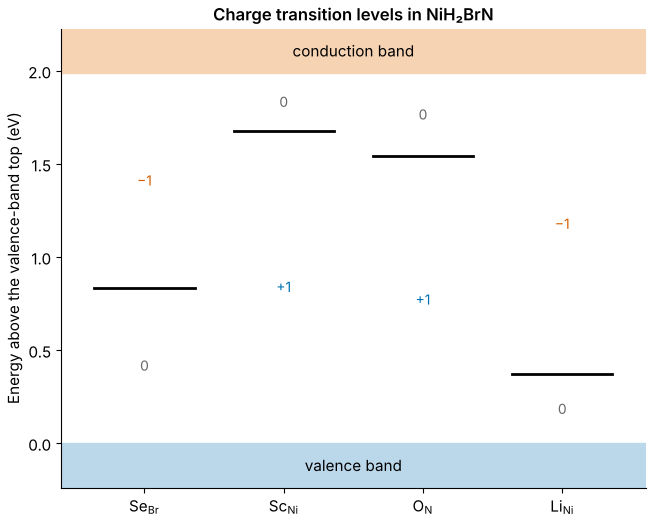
Each dopant's transition levels in the gap, as black bars, with the charge that it takes for a Fermi level between them. Only some charges were tried, so a level can be missing, most of all for a dear defect. One without a bar keeps one of those charges across the gap, and a range too narrow for a label has none.

### What doping would give

For each dopant the neutrality of the crystal was solved again, with 1.0×10¹⁸ of its atoms per cm³ put in whether or not they would dissolve. The native defects reach equilibrium with them at 600 K, and all are then frozen and cooled to 300 K. Where native defects are cheap they take up a dopant's charge, and the carriers stay near the undoped crystal's, which has under 1 holes and 1.3×10¹³ electrons per cm³ when fixed by the rival phases.

| Dopant | Condition | Fermi level at 600 K (eV) | Commonest native defect (cm⁻³) | Fermi level at 300 K (eV) | Free holes (cm⁻³) | Free electrons (cm⁻³) | Self-trapped carriers (cm⁻³) | The sought free carrier, middle 68% of 150 draws from the error bars |
|---|---|---|---|---|---|---|---|---|
| Se-on-Br substitute | fixed by the rival phases | 0.74 | H interstitial, 1.5×10¹⁷ | 0.79 | 1.8×10⁶ | 4.3×10⁰ | not calculated | holes, 6.2×10⁵ to 8.2×10⁶ |
| Sc-on-Ni substitute | fixed by the rival phases | 1.59 | H-on-Ni antisite, 5.1×10¹³ | 1.75 | under 1 | 6.1×10¹⁶ | not calculated | electrons, 3.3×10¹⁶ to 1.2×10¹⁷ |
| O-on-N substitute | fixed by the rival phases | 1.56 | H-on-Ni antisite, 2.6×10¹³ | 1.68 | under 1 | 4.5×10¹⁵ | not calculated | electrons, 1.3×10¹⁵ to 1.6×10¹⁶ |
| Li-on-Ni substitute | fixed by the rival phases | 0.64 | H interstitial, 9.9×10¹⁷ | 0.51 | 1.0×10¹¹ | under 1 | not calculated | holes, 3.7×10¹⁰ to 4.6×10¹¹ |

### Limits

Each dopant was tried on one site, from one start for each charge. One that would rather sit elsewhere, or pair with a native defect, could compensate itself, and that wasn't tested. The error bars leave out the cell's size and the functional.

